# Simulated properties of YbUCr2Se6, polymorph S135

The nominal charges in YbUCr2Se6 are Yb +3, U +3, Cr +3 and Se -2. A structure search gave the polymorphs and their orderings their names. “The learned potential” is the interatomic potential of that search. PET-MAD and PET-OMat are open learned potentials, and are named wherever they're used. Our DFT code, like VASP, is a plane-wave DFT code. r²SCAN+EpsX is a hybrid whose share of exact exchange is set by the crystal's calculated ε∞. These logs supplement a report on the compound, whose other calculations supply the inputs that aren't derived here.

S135, an ordered state, as relaxed in r²SCAN+rVV10 with no U, in fractional coordinates:
Cm; a 14.252, b 3.814, c 8.318, α 90.0, β 90.8, γ 90.0
Yb 2a 0.395 0.000 0.888
U 2a 0.110 0.500 0.094
Cr 2a 0.314 0.500 0.351
Cr 2a 0.195 0.000 0.642
Se 2a 0.462 0.500 0.176
Se 2a 0.050 0.000 0.824
Se 2a 0.260 0.000 0.159
Se 2a 0.249 0.500 0.827
Se 2a 0.147 0.500 0.458
Se 2a 0.361 0.000 0.530
Yb has 8 Se at 2.86–3.20 Å; U has 8 Se at 2.91–3.07 Å; Cr has 6 Se at 2.51–2.59 Å.
By those neighbours, the Yb polyhedra share faces with one another and form chains; the U polyhedra share faces with one another and form chains; the Cr polyhedra share edges with one another and form chains. All the bonds between cations and anions together form a three-dimensional network.

A calculation below may use another cell or other axes, or relax the structure again.

## Magnetism of YbUCr2Se6, polymorph S135

These runs look for the magnetic ground state. They fix a Hubbard U, try several fillings of the open shells, and go on to compare spin orders where there are any to compare.

Starting structure, polymorph S135, as r²SCAN+rVV10 relaxed it
atoms  volume (Å³ an atom)
10     22.605

Our DFT code, linear response in r²SCAN+U, polymorph S135, in a first state, with U in = Cr 4.0 eV, U 4.0 eV, Yb 4.0 eV, cell repeated 2×1×1
Crystal: 20 atoms, lattice volume = 452.097 Å³
The response gave no U.

Mean energy of the shell's filled levels (eV), polymorph S135, and the U at which r²SCAN+U meets HSE06: U in + (HSE06 − at U in) / (at U in + 1 − at U in)
element  measured from                       HSE06  at U in  at U in + 1  U (eV)
Cr       the mean of the filled Se p levels  -0.38  -0.996   -1.312       2.05
U        the mean of the filled Se p levels  0.998  1.289    0.961        4.89
Yb       the mean of the filled Se p levels  2.928  0.415    -0.088       none

Our DFT code, linear response in r²SCAN+U, polymorph S135, in the lowest state of an earlier search, with U in = Cr 2.05 eV, U 4.89 eV, Yb 4.0 eV, cell repeated 2×1×1
Crystal: 20 atoms, lattice volume = 452.097 Å³
Cr (atom 0 and its equivalents): n₀ = 4.6894, χ₀ = -0.3935 eV⁻¹, χ = -0.1536 eV⁻¹, U = 3.967 eV
Cr (atom 1 and its equivalents): n₀ = 4.6882, χ₀ = -0.3914 eV⁻¹, χ = -0.1531 eV⁻¹, U = 3.974 eV
Yb (atom 8 and its equivalents): n₀ = 13.4855, χ₀ = -1.8532 eV⁻¹, χ = -0.1683 eV⁻¹, U = 5.249 eV
U (atom 9 and its equivalents): n₀ = 3.0683, χ₀ = -0.1789 eV⁻¹, χ = -0.0959 eV⁻¹, U = 4.517 eV

Our DFT code, linear response in r²SCAN+U, polymorph S135, in the lowest state of the search below, with U in = Cr 3.97 eV, U 4.52 eV, Yb 5.25 eV, cell repeated 2×1×1
Crystal: 20 atoms, lattice volume = 452.097 Å³
Cr (atom 0 and its equivalents): n₀ = 4.6726, χ₀ = -0.3372 eV⁻¹, χ = -0.1420 eV⁻¹, U = 4.075 eV
Cr (atom 1 and its equivalents): n₀ = 4.6681, χ₀ = -0.3364 eV⁻¹, χ = -0.1419 eV⁻¹, U = 4.073 eV
Yb (atom 8 and its equivalents): n₀ = 13.4949, χ₀ = -1.8544 eV⁻¹, χ = -0.1665 eV⁻¹, U = 5.296 eV
U (atom 9 and its equivalents): n₀ = 3.0558, χ₀ = -0.2378 eV⁻¹, χ = -0.1112 eV⁻¹, U = 4.483 eV



Occupation-matrix control in r²SCAN+U, polymorph S135, Cr with 3 electrons: 12 of 12 starts converged (the shell has 10 high-spin fillings), and the lowest 10 are listed
start                  above lowest (eV an ion)  gap (eV)  moments (μB)
↑ xz x2-y2 xy, ↓ none  0.0000                    0.00      Cr +3.33,+3.33 Se |m| 0.15 to 0.31 Yb -0.41 U +2.63
↑ xz xy, ↓ xy          0.0100                    0.00      Cr +3.33,+3.33 Se |m| 0.12 to 0.30 Yb +0.34 U +2.63
↑ yz xy, ↓ xy          0.0116                    0.00      Cr +3.33,+3.33 Se |m| 0.12 to 0.29 Yb +0.41 U +2.64
↑ xz yz xy, ↓ none     0.0138                    0.00      Cr +3.33,+3.33 Se |m| 0.10 to 0.30 Yb +0.47 U +2.65
↑ z2 xz yz, ↓ none     0.0138                    0.00      Cr +3.33,+3.33 Se |m| 0.10 to 0.30 Yb +0.48 U +2.65
↑ yz x2-y2 xy, ↓ none  0.0138                    0.00      Cr +3.33,+3.33 Se |m| 0.10 to 0.30 Yb +0.48 U +2.65
↑ xz yz x2-y2, ↓ none  0.0138                    0.00      Cr +3.33,+3.33 Se |m| 0.10 to 0.30 Yb +0.48 U +2.65
↑ z2 x2-y2 xy, ↓ none  0.0138                    0.00      Cr +3.33,+3.34 Se |m| 0.10 to 0.30 Yb +0.48 U +2.65
↑ z2 xz x2-y2, ↓ none  0.0138                    0.00      Cr +3.33,+3.33 Se |m| 0.10 to 0.30 Yb +0.48 U +2.65
↑ z2 yz x2-y2, ↓ none  0.0138                    0.00      Cr +3.33,+3.33 Se |m| 0.10 to 0.30 Yb +0.48 U +2.65

Occupation-matrix control in r²SCAN+U, polymorph S135, Yb with 13 electrons: 11 of 11 starts converged (its two orbital bases give 11 distinct high-spin fillings), and the lowest 10 are listed.

start                                                                                     above lowest (eV an ion)  gap (eV)  moments (μB)
↑ z3 xz2 yz2 z(x2-y2) xyz x(x2-3y2) y(3x2-y2), ↓ z3 xz2 z(x2-y2) xyz x(x2-3y2) y(3x2-y2)  0.0000                    0.00      Cr +3.33,+3.33 Se |m| 0.16 to 0.31 Yb -0.41 U +2.63
↑ x3 y3 z3 x(y2-z2) y(z2-x2) z(x2-y2) xyz, ↓ x3 y3 z3 x(y2-z2) y(z2-x2) xyz               0.0000                    0.00      Cr +3.33,+3.33 Se |m| 0.15 to 0.31 Yb -0.41 U +2.63
↑ x3 y3 z3 x(y2-z2) y(z2-x2) z(x2-y2) xyz, ↓ x3 y3 z3 x(y2-z2) y(z2-x2) z(x2-y2)          0.0000                    0.00      Cr +3.33,+3.33 Se |m| 0.15 to 0.31 Yb -0.41 U +2.63
↑ x3 y3 z3 x(y2-z2) y(z2-x2) z(x2-y2) xyz, ↓ x3 y3 z3 x(y2-z2) z(x2-y2) xyz               0.0000                    0.00      Cr +3.33,+3.33 Se |m| 0.15 to 0.31 Yb -0.41 U +2.63
↑ x3 y3 z3 x(y2-z2) y(z2-x2) z(x2-y2) xyz, ↓ x3 y3 z3 y(z2-x2) z(x2-y2) xyz               0.0000                    0.00      Cr +3.33,+3.33 Se |m| 0.15 to 0.31 Yb -0.41 U +2.63
↑ x3 y3 z3 x(y2-z2) y(z2-x2) z(x2-y2) xyz, ↓ y3 z3 x(y2-z2) y(z2-x2) z(x2-y2) xyz         0.0232                    0.00      Cr +3.33,+3.33 Se |m| 0.12 to 0.29 Yb +0.40 U +2.64
↑ x3 y3 z3 x(y2-z2) y(z2-x2) z(x2-y2) xyz, ↓ x3 z3 x(y2-z2) y(z2-x2) z(x2-y2) xyz         0.0233                    0.00      Cr +3.33,+3.33 Se |m| 0.12 to 0.29 Yb +0.41 U +2.64
↑ z3 xz2 yz2 z(x2-y2) xyz x(x2-3y2) y(3x2-y2), ↓ z3 xz2 yz2 z(x2-y2) xyz x(x2-3y2)        0.0233                    0.00      Cr +3.33,+3.33 Se |m| 0.12 to 0.29 Yb +0.41 U +2.64
↑ z3 xz2 yz2 z(x2-y2) xyz x(x2-3y2) y(3x2-y2), ↓ z3 yz2 z(x2-y2) xyz x(x2-3y2) y(3x2-y2)  0.0233                    0.00      Cr +3.33,+3.33 Se |m| 0.12 to 0.29 Yb +0.41 U +2.64
↑ x3 y3 z3 x(y2-z2) y(z2-x2) z(x2-y2) xyz, ↓ x3 y3 x(y2-z2) y(z2-x2) z(x2-y2) xyz         0.0233                    0.00      Cr +3.33,+3.33 Se |m| 0.12 to 0.29 Yb +0.41 U +2.64

Occupation-matrix control in r²SCAN+U, polymorph S135, U with 3 electrons: 63 of 63 starts converged (its two orbital bases give 63 distinct high-spin fillings), and the lowest 10 are listed
start                            above lowest (eV an ion)  gap (eV)  moments (μB)
↑ z3 x(y2-z2) z(x2-y2), ↓ none   0.0000                    0.00      Cr +3.33,+3.33 Se |m| 0.15 to 0.31 Yb -0.41 U +2.63
↑ x3 x(y2-z2) y(z2-x2), ↓ none   0.0000                    0.00      Cr +3.33,+3.33 Se |m| 0.16 to 0.31 Yb -0.41 U +2.63
↑ yz2 xyz x(x2-3y2), ↓ none      0.0000                    0.00      Cr +3.33,+3.33 Se |m| 0.16 to 0.31 Yb -0.41 U +2.63
↑ z3 z(x2-y2) x(x2-3y2), ↓ none  0.0000                    0.00      Cr +3.33,+3.33 Se |m| 0.15 to 0.31 Yb -0.41 U +2.63
↑ x3 z3 y(z2-x2), ↓ none         0.0000                    0.00      Cr +3.33,+3.33 Se |m| 0.15 to 0.31 Yb -0.41 U +2.63
↑ x3 z3 xyz, ↓ none              0.0000                    0.00      Cr +3.33,+3.33 Se |m| 0.15 to 0.31 Yb -0.41 U +2.63
↑ x3 z3 z(x2-y2), ↓ none         0.0000                    0.00      Cr +3.33,+3.33 Se |m| 0.16 to 0.31 Yb -0.41 U +2.63
↑ x3 y3 x(y2-z2), ↓ none         0.0000                    0.00      Cr +3.33,+3.33 Se |m| 0.15 to 0.31 Yb -0.41 U +2.63
↑ x3 y3 z3, ↓ none               0.0000                    0.00      Cr +3.33,+3.33 Se |m| 0.16 to 0.31 Yb -0.41 U +2.63
↑ z3 y(z2-x2) z(x2-y2), ↓ none   0.0027                    0.00      Cr +3.33,+3.33 Se |m| 0.15 to 0.31 Yb -0.42 U +2.64

U-ramping in r²SCAN+U, polymorph S135
share of U  E (eV)        gap (eV)
0           -67552.08653  0.028
0.1         -67551.37303  0.017
0.2         -67550.68635  0.0
0.4         -67549.37925  0.0
0.6         -67548.14967  0.0
0.8         -67547.0094   0.0
1           -67545.95241  0.0

The routes to the ground state at that U, polymorph S135. Each is named for its start, which the run is free to leave. The fillings tried have the nominal charge's count of electrons, or one within an electron of it. Where none of them beat the state that the search began with, an element's lowest filling is that state's
route                          E (eV)        gap (eV)  moments (μB)
lowest of all                  -67545.95288  0.0       Cr +3.33,+3.33 Se -0.18,-0.16,-0.20,-0.18,-0.31,-0.30 Yb -0.41 U +2.63
each element's lowest filling  -67545.92558  0.0       Cr +3.33,+3.33 Se -0.15,-0.10,-0.19,-0.16,-0.30,-0.29 Yb +0.48 U +2.65
Our code's search              -67545.94628  0.0       Cr +3.33,+3.33 Se -0.19,-0.15,-0.20,-0.18,-0.31,-0.31 Yb -0.36 U +2.62
U-ramping                      -67545.95241  0.0       Cr +3.33,+3.33 Se -0.18,-0.15,-0.20,-0.18,-0.31,-0.30 Yb -0.41 U +2.63

Unlike fillings after relaxation of the cell and atoms in r²SCAN+U+D4, polymorph S135. The spin orders are calculated on filling 2
state      atoms  volume (Å³ an atom)  space group  E (eV)        gap (eV)  moments (μB)
filling 1  10     23.786               P1           -67547.70032  0.0       Cr +3.42,+3.42 Se -0.20,-0.18,-0.22,-0.19,-0.34,-0.34 Yb -0.46 U +2.71
filling 2  10     23.518               Cm           -67547.55482  0.14      Cr +3.44,+3.42 Se -0.14,-0.14,-0.17,-0.19,-0.32,-0.33 Yb -0.05 U +2.00

The same in HSE06+D4, polymorph S135
state      E (eV)        gap (eV)  moments (μB)
filling 1  -67476.64011  0.553     Cr +3.12,+3.11 Se -0.10,-0.10,-0.11,-0.12,-0.18,-0.20 Yb -0.05 U +2.07
filling 2  -67476.93179  0.675     Cr +3.13,+3.12 Se -0.10,-0.09,-0.11,-0.12,-0.19,-0.20 Yb -0.03 U +2.00

The primitive cell to which the supercells and wavevectors below refer, and its spins, polymorph S135
a =   0.0013  -3.8762  -0.0004  (Å; length 3.876)
b =  -7.1924   1.9405  -0.0578  (Å; length 7.450)
c =   0.2434  -0.0009  -8.4346  (Å; length 8.438)
element  fractional position   moment (μB)
Cr       0.8127 0.6273 0.3518  +3.44
Cr       0.1910 0.3846 0.6412  +3.42
U        0.6082 0.2186 0.0906  +2.00
The search's lowest state had opposed moments. At least one of them, on Yb, is too small in this relaxed state to count among these spins, so every order below may lie above a state that keeps it.

Collinear spin orders in r²SCAN+U, polymorph S135: the lowest 14 of 28, each against parallel spins in its own supercell (rows of the matrix on the primitive cell)
supercell    spins      above parallel (meV a primitive cell)  gap (eV)
100/010/002  uudddu     -35.403                                0.45
100/011/002  uudddu     -27.914                                0.36
100/010/002  uuuddd     -17.546                                0.43
100/011/002  uuuddd     -8.998                                 0.35
100/020/001  uuuddd     -8.147                                 0.27
100/020/001  uudddu     -5.442                                 0.31
101/010/002  uuuuud     4.258                                  0.18
100/010/001  uud        5.329                                  0.20
120/030/001  uuududddd  72.474                                 0.47
100/010/001  udd        73.580                                 0.49
120/030/001  uudduuddu  76.121                                 0.48
101/010/002  uduudd     87.579                                 0.45
100/020/001  uddduu     91.657                                 0.45
101/010/002  uuudud     95.589                                 0.32

The order that is called the lowest from here on, polymorph S135
uudddu in 100/010/002

Heisenberg fit, E = −Σ J s·s′ over pairs of unit spins within 7.0 Å, polymorph S135: 28 orders, rms energy 98.916 meV, rms miss of an order that is left out 9.162 meV
pair   distance (Å)  pairs a cell  J (meV)         error (meV)
Cr–Cr  3.60–3.60     2             32.668          1.218
Cr–Cr  3.88–3.88     2             23.345          0.703
Cr–Cr  5.92–5.92     1             -0.811          1.158
Cr–Cr  6.50–6.51     2             -4.763          0.669
Cr–Cr  6.56–6.56     2             -4.449          1.105
Cr–U   3.64–3.64     1             -2.396          1.260
Cr–U   4.44–4.45     2             2.656           0.684
Cr–U   5.15–5.15     2             -0.249          0.625
Cr–U   5.20–5.21     2             -0.262          0.614
Cr–U   5.31–5.32     2             -0.869          0.604
Cr–U   6.95–6.95     1             not determined
U–U    3.88–3.88     1             not determined

Our DFT code, HSE06, polymorph S135, the lowest order, run in supercell 100/010/002
Crystal: 20 atoms, lattice volume = 470.359 Å³
Magnetization: 0.0000 μB (162.0000 up, 162.0000 down)
Absolute magnetization: 20.3468 μB (∫|ρ↑−ρ↓|, with the PAW one-centre terms)
E sigma→0 (E₀):  -134945.984994 eV

Our DFT code, HSE06, polymorph S135, a rival (uuuddd in 100/010/002), run in supercell 100/010/002
Crystal: 20 atoms, lattice volume = 470.359 Å³
Magnetization: 0.0000 μB (162.0000 up, 162.0000 down)
Absolute magnetization: 20.2552 μB (∫|ρ↑−ρ↓|, with the PAW one-centre terms)
E sigma→0 (E₀):  -134945.938463 eV

That rival above the lowest order, polymorph S135. It is the closest among the orders that fit one supercell with the lowest, kept their moments before the hybrid and differ from it in the fitted pairs' alignments. The hybrid's difference is rounded to a hundredth of a meV
functional  meV a primitive cell
r²SCAN+U    17.857
HSE06       23.270
other orders that lie below that rival in r²SCAN+U and weren't run in HSE06: 1, the nearest within 7.489 meV of the lowest

Classical Monte Carlo on the fitted couplings, without anisotropy, polymorph S135. Those that aren't determined keep the damped fit's own values. The order parameter m is the root of the spins' share in their strongest wavevector, and the other columns are the largest cell's. χ is from the net moment's mean square with nothing subtracted, so in a cell with a net moment it grows with the cell
T (K)  m, 384 spins  m, 1296 spins  m, 4320 spins  C (k_B a spin)  χ (μB/T a spin)  net moment / saturation  wavevector
37.9   0.761         0.790          0.787          1.17            0.0174           0.008                    0 0.5 0.5
50     0.742         0.735          0.759          1.06            0.0186           0.010                    0 0.5 0.5
62.2   0.705         0.716          0.710          0.88            0.0171           0.010                    0 0.5 0.5
77     0.619         0.642          0.629          0.86            0.0171           0.012                    0 0.5 0.5
102    0.572         0.561          0.605          0.98            0.0174           0.013                    0 0.5 0.5
135    0.502         0.461          0.465          0.96            0.0166           0.015                    0 0.5 0.5
167    0.450         0.378          0.350          1.00            0.0201           0.018                    0 0.5 0.5
222    0.344         0.222          0.138          0.74            0.0187           0.020                    0 0.4 0.5
295    0.245         0.150          0.091          0.55            0.0163           0.022                    0 0.3 0.5

Peaks in that Monte Carlo, polymorph S135
spins  peak of m's variance (K)  maximum of smoothed C (K)  its height (k_B a spin)
384    57.85                     17.4                       1.15
1296   152.77                    5                          1.29
4320   118.91                    16.2                       1.13
peak of m's variance for 8 sets of couplings drawn from the fit's errors, each cooled through half as many temperatures, 384 spins (K): 169.31, 59.25, 25.02, 91.86, 62.64, 100.43, 188.02, 184.28
their standard deviation (K): 62.77
m at the lowest temperature (2 K), from the smallest cell to the largest: 0.985, 0.988, 0.986
the largest cell's strongest wavevector at the 41 temperatures below the peak: 0 0.5 0.5 at 41
its highest m there: 0.986

The lowest order after its own relaxation in r²SCAN+U+D4, polymorph S135. A supercell has its own k-mesh, so this energy doesn't compare with the primitive cell's
state         atoms  volume (Å³ an atom)  space group  E (eV)         gap (eV)  moments (μB)
lowest order  20     23.548               Cm           -135095.20915  0.431     Cr +3.46,+3.46,-3.46,-3.46 Se |m| 0.00 to 0.32 Yb -0.04,+0.04 U -2.03,+2.03



Our DFT code, the lowest of the runs with spin–orbit coupling, polymorph S135. Fully relativistic potentials give this energy a zero of its own.
r²SCAN+U gives a shell that isn't half full too little orbital moment, in an f shell by several times, so its orbital and total moments here are unreliable
Magnetization: |M| = 0.0000 μB,  M = (-0.0000, -0.0000, +0.0000) μB
E sigma→0 (E₀):  -134941.821538 eV
--- Hubbard shell moments (per corrected site; Tr N in electrons; μ in μ_B) ---
  shell 0 (Cr): Tr N=4.6441  μ_S=(-1.5326, +0.0096, +3.5062)  μ_L=(+0.0018, -0.0000, -0.0027)  μ=(-1.5308, +0.0095, +3.5036)
  shell 1 (Cr): Tr N=4.6380  μ_S=(-1.5239, +0.0095, +3.4805)  μ_L=(+0.0054, +0.0001, -0.0051)  μ=(-1.5185, +0.0097, +3.4754)
  shell 2 (Yb): Tr N=13.9027  μ_S=(+0.0157, -0.0001, -0.0353)  μ_L=(+0.0214, +0.0001, -0.0382)  μ=(+0.0371, +0.0000, -0.0735)
  shell 3 (U): Tr N=2.4752  μ_S=(+0.7843, -0.0047, -1.7777)  μ_L=(-0.4904, +0.0028, +0.9732)  μ=(+0.2938, -0.0019, -0.8045)
  shell 4 (Cr): Tr N=4.6441  μ_S=(+1.5326, -0.0096, -3.5062)  μ_L=(-0.0018, +0.0000, +0.0027)  μ=(+1.5308, -0.0095, -3.5036)
  (the other shells' lines are left out)

Our DFT code, high-frequency dielectric tensor by linear response in HSE06, polymorph S135, and the hybrid's share of exact exchange
  9.552   -0.063   -0.794
 -0.063   10.203    0.006
 -0.794    0.006   10.674
3 / trace = 3 / 30.430 = 0.099
Our DFT code warned that the k-mesh looks too coarse for this response.

### Limits

An order is the lowest only among the collinear ones that were tried, and on the one state of the open shells that they started from. Any temperature is for classical spins with fitted couplings. For an open f shell that isn't half filled, those leave out the shell's large anisotropy, and the temperature is no prediction.

## Thermal expansion and heat capacity of polymorph S135

The potential here is PET-OMat (pet-omat-s v1.0.0), an open one that learned PBE and covers these elements. It has no spin–orbit coupling, and no bar covers that. U is given a mass of 238.03, and the heat and damage of radioactive decay are left out.

A harmonic crystal doesn't expand. A real one does because its frequencies change with strain, so that straining it can lower the phonons' free energy at the cost of some elastic energy. Two routes are taken. The first expands to first order about the static structure, which gives every direction. The second finds the least of the free energy over several volumes, which also gives the bulk modulus against temperature, but it keeps the static shape of the cell at each volume. Neither includes the change of frequency that the phonons' own amplitudes bring.

### Polymorph S135

The structure (Cm, 10 atoms) was taken from DFT and relaxed again in PET-OMat, since phonons need a structure at rest in the forces that are used. Its volume went from 22.605 to 22.480 Å³ per atom, a change of −0.6%, and the furthest that an atom moved within the cell was 0.103 Å. The conventional cell is then a = 14.287, b = 3.799 and c = 8.290 Å, with α = 90.0°, β = 92.1° and γ = 90.0°.

The force constants come from moving each of the 10 atoms of the primitive cell by ±0.02 Å along three axes, in a supercell of 240 atoms whose shortest repeat is 18.3 Å. On a mesh of 20×10×8 wave vectors, which avoids Γ, the frequencies reach 7.46 THz and average 4.27 THz. The lowest is 0.24 THz, so none is imaginary.

The mesh's modes are spread as follows, per atom of the crystal. Each mode is divided among the elements by their shares of its kinetic energy.

| Frequency (THz) | All | Cr | Se | Yb | U |
| --- | --- | --- | --- | --- | --- |
| 0.00 to 0.25 | 0.0003 | 0.0000 | 0.0001 | 0.0000 | 0.0001 |
| 0.25 to 0.50 | 0.0017 | 0.0002 | 0.0008 | 0.0003 | 0.0004 |
| 0.50 to 0.75 | 0.0059 | 0.0006 | 0.0027 | 0.0011 | 0.0015 |
| 0.75 to 0.99 | 0.0136 | 0.0013 | 0.0061 | 0.0025 | 0.0037 |
| 0.99 to 1.24 | 0.0229 | 0.0019 | 0.0096 | 0.0044 | 0.0070 |
| 1.24 to 1.49 | 0.0404 | 0.0030 | 0.0156 | 0.0075 | 0.0142 |
| 1.49 to 1.74 | 0.0650 | 0.0035 | 0.0209 | 0.0137 | 0.0269 |
| 1.74 to 1.99 | 0.1276 | 0.0051 | 0.0303 | 0.0365 | 0.0557 |
| 1.99 to 2.24 | 0.1250 | 0.0054 | 0.0293 | 0.0512 | 0.0391 |
| 2.24 to 2.49 | 0.1119 | 0.0108 | 0.0396 | 0.0289 | 0.0326 |
| 2.49 to 2.74 | 0.0942 | 0.0121 | 0.0462 | 0.0202 | 0.0157 |
| 2.74 to 2.98 | 0.1471 | 0.0142 | 0.0864 | 0.0302 | 0.0163 |
| 2.98 to 3.23 | 0.1996 | 0.0205 | 0.1210 | 0.0363 | 0.0218 |
| 3.23 to 3.48 | 0.1354 | 0.0162 | 0.0934 | 0.0174 | 0.0084 |
| 3.48 to 3.73 | 0.1708 | 0.0181 | 0.1326 | 0.0105 | 0.0095 |
| 3.73 to 3.98 | 0.1224 | 0.0098 | 0.0987 | 0.0055 | 0.0084 |
| 3.98 to 4.23 | 0.1336 | 0.0084 | 0.1116 | 0.0064 | 0.0072 |
| 4.23 to 4.48 | 0.1676 | 0.0056 | 0.1507 | 0.0063 | 0.0050 |
| 4.48 to 4.73 | 0.1580 | 0.0055 | 0.1400 | 0.0064 | 0.0062 |
| 4.73 to 4.97 | 0.1689 | 0.0055 | 0.1520 | 0.0058 | 0.0055 |
| 4.97 to 5.22 | 0.1485 | 0.0066 | 0.1329 | 0.0034 | 0.0055 |
| 5.22 to 5.47 | 0.1251 | 0.0055 | 0.1122 | 0.0029 | 0.0045 |
| 5.47 to 5.72 | 0.1061 | 0.0126 | 0.0891 | 0.0014 | 0.0031 |
| 5.72 to 5.97 | 0.0084 | 0.0011 | 0.0065 | 0.0002 | 0.0006 |
| 5.97 to 6.22 | 0.0975 | 0.0671 | 0.0299 | 0.0002 | 0.0003 |
| 6.22 to 6.47 | 0.0577 | 0.0343 | 0.0233 | 0.0001 | 0.0001 |
| 6.47 to 6.72 | 0.0499 | 0.0304 | 0.0193 | 0.0001 | 0.0001 |
| 6.72 to 6.96 | 0.1341 | 0.0952 | 0.0384 | 0.0003 | 0.0002 |
| 6.96 to 7.21 | 0.1280 | 0.0966 | 0.0311 | 0.0002 | 0.0001 |
| 7.21 to 7.46 | 0.1327 | 0.1030 | 0.0294 | 0.0002 | 0.0002 |

#### Heat capacity and entropy

With x = hν/kT, a mode adds k·x²eˣ/(eˣ − 1)² to the heat capacity, k[x/(eˣ − 1) − ln(1 − e⁻ˣ)] to the entropy, and hν/2 + kT ln(1 − e⁻ˣ) to the free energy. These are averaged over the mesh, and given per atom. The mean square frequency is 21.05 THz², which corresponds to a Debye temperature of (h/k)·√(5⟨ν²⟩/3) = 284 K.

| T (K) | Free energy (meV) | Energy (meV) | Entropy (k) | Cv (k) | Cv (J/(g K)) |
| --- | --- | --- | --- | --- | --- |
| 0 | 26.46 | 26.46 | 0.0000 | 0.0000 | 0.0000 |
| 30 | 26.35 | 26.77 | 0.1636 | 0.4272 | 0.0359 |
| 40 | 26.14 | 27.28 | 0.3299 | 0.7470 | 0.0628 |
| 50 | 25.77 | 28.06 | 0.5310 | 1.0637 | 0.0894 |
| 75 | 24.03 | 31.09 | 1.0918 | 1.7045 | 0.1433 |
| 100 | 21.08 | 35.24 | 1.6432 | 2.1163 | 0.1779 |
| 125 | 16.99 | 40.09 | 2.1452 | 2.3730 | 0.1995 |
| 150 | 11.87 | 45.39 | 2.5934 | 2.5374 | 0.2133 |
| 200 | −1.00 | 56.78 | 3.3520 | 2.7226 | 0.2289 |
| 250 | −16.81 | 68.73 | 3.9707 | 2.8169 | 0.2368 |
| 300 | −35.07 | 80.99 | 4.4895 | 2.8706 | 0.2414 |
| 350 | −55.40 | 93.44 | 4.9347 | 2.9039 | 0.2442 |
| 400 | −77.51 | 106.00 | 5.3240 | 2.9259 | 0.2460 |
| 450 | −101.21 | 118.64 | 5.6695 | 2.9412 | 0.2473 |
| 500 | −126.32 | 131.34 | 5.9800 | 2.9522 | 0.2482 |
| 600 | −180.25 | 156.85 | 6.5197 | 2.9667 | 0.2494 |
| 700 | −238.45 | 182.45 | 6.9777 | 2.9754 | 0.2502 |
| 800 | −300.33 | 208.12 | 7.3754 | 2.9812 | 0.2506 |
| 900 | −365.43 | 233.83 | 7.7268 | 2.9851 | 0.2510 |
| 1000 | −433.39 | 259.56 | 8.0414 | 2.9879 | 0.2512 |

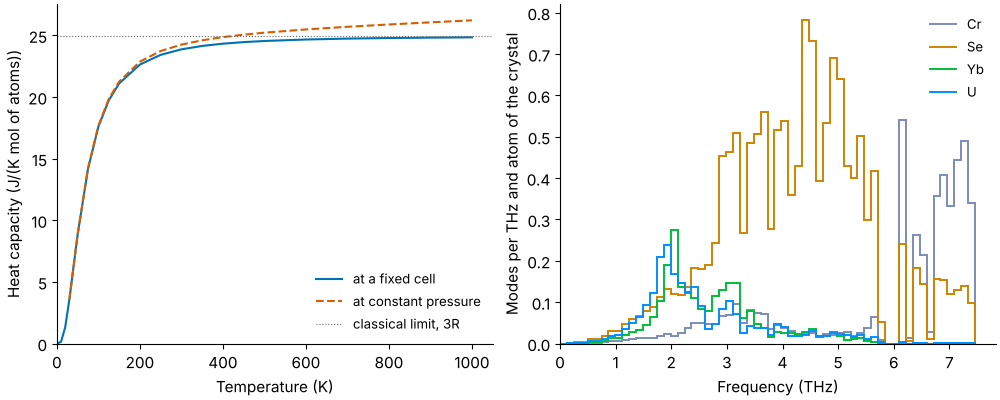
The lattice's heat capacity in S135 (left), and the density of the phonons from which it comes, divided among the elements by their shares of each mode's kinetic energy (right).

#### Stiffness

The cell was strained by ±0.6% in each of the six Voigt directions, with shears as engineering strains, and its atoms were relaxed each time. x, y and z are the Cartesian axes in which the conventional cell's unit vectors are a = (−1.000, 0.000, 0.000), b = (0.000, 1.000, 0.000), c = (0.037, 0.000, −0.999). Stresses are in GPa, and positive in tension.

| Strain | xx | yy | zz | yz | xz | xy | Energy (meV/atom) | Largest shift (Å) |
| --- | --- | --- | --- | --- | --- | --- | --- | --- |
| +xx | 0.648 | 0.220 | 0.206 | 0.000 | −0.041 | 0.000 | 0.272 | 0.009 |
| −xx | −0.621 | −0.238 | −0.218 | 0.000 | 0.023 | 0.000 | 0.263 | 0.011 |
| +yy | 0.226 | 0.722 | 0.236 | 0.000 | 0.005 | 0.000 | 0.306 | 0.005 |
| −yy | −0.231 | −0.743 | −0.245 | 0.000 | −0.010 | 0.000 | 0.312 | 0.005 |
| +zz | 0.210 | 0.237 | 0.595 | 0.000 | 0.002 | 0.000 | 0.253 | 0.006 |
| −zz | −0.215 | −0.244 | −0.621 | 0.000 | −0.010 | 0.000 | 0.260 | 0.007 |
| +yz | 0.000 | −0.004 | −0.003 | 0.251 | −0.001 | 0.025 | 0.106 | 0.005 |
| −yz | −0.001 | −0.003 | −0.003 | −0.251 | −0.001 | −0.025 | 0.106 | 0.005 |
| +xz | −0.029 | 0.007 | 0.004 | 0.000 | 0.188 | 0.000 | 0.080 | 0.007 |
| −xz | 0.034 | −0.009 | −0.009 | 0.000 | −0.194 | 0.000 | 0.082 | 0.007 |
| +xy | −0.005 | −0.003 | −0.001 | 0.025 | 0.000 | 0.250 | 0.105 | 0.008 |
| −xy | −0.005 | −0.003 | −0.001 | −0.025 | 0.000 | −0.250 | 0.105 | 0.008 |

Each column of the stiffness is the difference between two such stresses over 0.012. So C₁₁ = (0.648 − (−0.621))/0.012 = 105.8 GPa. Making the matrix symmetric and giving it the relaxed structure's symmetry changes no entry by more than 0.1 GPa.

| C (GPa) | xx | yy | zz | yz | xz | xy |
| --- | --- | --- | --- | --- | --- | --- |
| xx | 105.8 | 38.1 | 35.3 | 0.1 | −5.3 | 0.0 |
| yy | 38.1 | 122.0 | 40.1 | −0.1 | 1.3 | 0.0 |
| zz | 35.3 | 40.1 | 101.3 | 0.0 | 1.1 | −0.1 |
| yz | 0.1 | −0.1 | 0.0 | 41.8 | 0.0 | 4.2 |
| xz | −5.3 | 1.3 | 1.1 | 0.0 | 31.9 | 0.0 |
| xy | 0.0 | 0.0 | −0.1 | 4.2 | 0.0 | 41.6 |

Its least eigenvalue is 31.2 GPa, so it resists every strain. Its inverse is the compliance S, and one over the sum of S's upper left nine entries is the static bulk modulus under even pressure, 61.3 GPa.

#### Grüneisen parameters

The force constants were calculated again in each of the twelve strained cells. A mode with eigenvector e and angular frequency ω then has γᵢ = −⟨e|∂D/∂εᵢ|e⟩/(2ω²) = −∂ln ω/∂εᵢ, where D is the dynamical matrix, and its volume parameter is the mean of γ along x, y and z. The optical modes at Γ are these. Modes within 0.005 THz share their mean. No separate long-range electric term is added to the phonons, so the splitting of longitudinal from transverse optical modes is missing at Γ and rough near it.

| Mode | THz | Mostly | γ xx | γ yy | γ zz | γ volume |
| --- | --- | --- | --- | --- | --- | --- |
| 4 | 1.89 | U 40% | −0.03 | 0.77 | 2.31 | 1.02 |
| 5 | 1.95 | U 46% | 0.48 | 3.04 | 2.24 | 1.92 |
| 6 | 2.41 | Se 45% | 1.88 | 1.69 | 1.11 | 1.56 |
| 7 | 2.53 | Se 61% | 1.54 | 0.80 | 1.82 | 1.39 |
| 8 | 2.72 | Se 47% | −0.19 | 1.04 | 2.72 | 1.19 |
| 9 | 3.03 | Se 71% | 1.25 | 0.67 | 3.19 | 1.70 |
| 10 | 3.06 | Se 73% | 2.21 | 1.79 | 0.81 | 1.60 |
| 11 | 3.22 | Se 63% | −0.65 | 1.75 | 2.06 | 1.05 |
| 12 | 3.53 | Se 68% | −1.34 | 1.18 | 1.57 | 0.47 |
| 13 | 3.57 | Se 92% | 1.31 | 0.98 | 0.54 | 0.94 |
| 14 | 3.86 | Se 76% | 1.65 | 1.66 | 1.28 | 1.53 |
| 15 | 3.87 | Se 74% | 1.63 | 1.62 | 1.28 | 1.51 |
| 16 | 4.04 | Se 66% | 0.59 | 0.96 | 1.41 | 0.99 |
| 17 | 4.55 | Se 79% | 2.52 | 1.77 | 1.13 | 1.81 |
| 18 | 4.63 | Se 94% | 1.63 | 2.09 | 1.44 | 1.72 |
| 19 | 4.65 | Se 89% | 0.35 | 1.07 | 2.05 | 1.16 |
| 20 | 4.94 | Se 91% | 1.26 | 1.67 | 1.56 | 1.50 |
| 21 | 5.03 | Se 90% | 0.90 | 1.08 | 1.77 | 1.25 |
| 22 | 5.13 | Se 97% | 2.08 | 1.48 | 0.79 | 1.45 |
| 23 | 5.29 | Se 84% | 1.00 | 1.57 | 1.77 | 1.45 |
| 24 | 5.62 | Se 82% | 0.86 | 0.66 | 0.14 | 0.56 |
| 25 | 6.15 | Cr 68% | 1.74 | −0.54 | 0.29 | 0.50 |
| 26 | 6.54 | Cr 62% | 1.52 | 0.05 | 0.93 | 0.83 |
| 27 | 6.90 | Cr 71% | 0.50 | 2.42 | 1.71 | 1.54 |
| 28 | 7.08 | Cr 68% | 0.59 | 2.40 | 1.90 | 1.63 |
| 29 | 7.24 | Cr 77% | 0.38 | 1.86 | 1.18 | 1.14 |
| 30 | 7.36 | Cr 74% | 0.27 | 2.08 | 1.07 | 1.14 |

Over the whole mesh, with the branches numbered by frequency at each wave vector:

| Branch | Range (THz) | Mean γ | Its standard deviation | Heat capacity at 300 K (k) | Mostly |
| --- | --- | --- | --- | --- | --- |
| 1 | 0.24 to 1.93 | 1.21 | 0.59 | 0.995 | U 52% |
| 2 | 0.26 to 2.08 | 1.42 | 0.50 | 0.994 | Yb 39% |
| 3 | 0.43 to 2.26 | 1.45 | 0.37 | 0.992 | U 38% |
| 4 | 1.61 to 2.55 | 1.13 | 0.36 | 0.990 | U 43% |
| 5 | 1.76 to 2.81 | 1.10 | 0.43 | 0.988 | Se 40% |
| 6 | 2.03 to 2.91 | 1.04 | 0.44 | 0.986 | Se 43% |
| 7 | 2.26 to 3.03 | 0.98 | 0.46 | 0.984 | Se 56% |
| 8 | 2.52 to 3.14 | 1.13 | 0.38 | 0.982 | Se 56% |
| 9 | 2.87 to 3.25 | 0.93 | 0.51 | 0.980 | Se 63% |
| 10 | 2.97 to 3.55 | 0.98 | 0.38 | 0.978 | Se 67% |
| 11 | 3.12 to 3.64 | 0.92 | 0.28 | 0.975 | Se 71% |
| 12 | 3.40 to 3.83 | 0.88 | 0.27 | 0.973 | Se 77% |
| 13 | 3.46 to 4.09 | 1.21 | 0.26 | 0.970 | Se 82% |
| 14 | 3.54 to 4.29 | 1.26 | 0.24 | 0.968 | Se 79% |
| 15 | 3.85 to 4.36 | 1.31 | 0.25 | 0.966 | Se 83% |
| 16 | 3.92 to 4.46 | 1.41 | 0.23 | 0.963 | Se 86% |
| 17 | 4.29 to 4.58 | 1.47 | 0.18 | 0.959 | Se 91% |
| 18 | 4.43 to 4.67 | 1.52 | 0.24 | 0.957 | Se 89% |
| 19 | 4.59 to 4.84 | 1.36 | 0.15 | 0.954 | Se 89% |
| 20 | 4.78 to 4.96 | 1.46 | 0.08 | 0.951 | Se 90% |
| 21 | 4.94 to 5.12 | 1.39 | 0.10 | 0.948 | Se 90% |
| 22 | 5.05 to 5.34 | 1.39 | 0.09 | 0.944 | Se 89% |
| 23 | 5.23 to 5.52 | 1.38 | 0.10 | 0.940 | Se 89% |
| 24 | 5.53 to 5.79 | 0.82 | 0.11 | 0.935 | Se 83% |
| 25 | 6.11 to 6.25 | 0.63 | 0.08 | 0.923 | Cr 69% |
| 26 | 6.41 to 6.54 | 0.90 | 0.07 | 0.915 | Cr 59% |
| 27 | 6.71 to 7.00 | 1.53 | 0.09 | 0.906 | Cr 73% |
| 28 | 6.79 to 7.10 | 1.50 | 0.12 | 0.903 | Cr 70% |
| 29 | 7.10 to 7.26 | 1.32 | 0.11 | 0.897 | Cr 79% |
| 30 | 7.25 to 7.46 | 1.33 | 0.13 | 0.893 | Cr 76% |

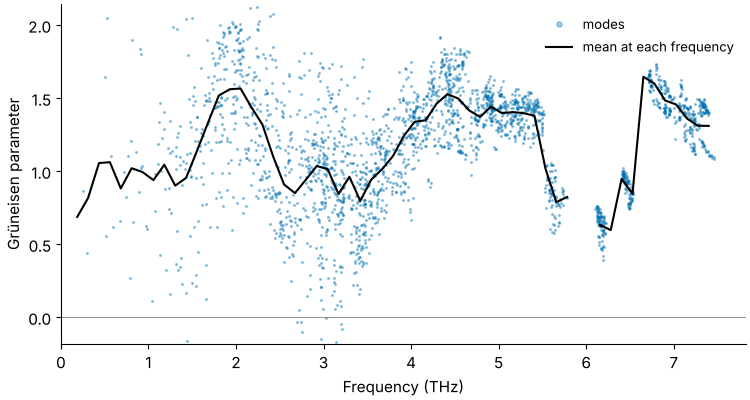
The volume Grüneisen parameters of 2,500 modes of S135 picked at random from the mesh, of which 5 lie outside the plot. A positive one softens as the crystal swells. Modes with a negative one hold 0.6% of the heat capacity at 300 K.

#### Expansion to first order

Warming at a fixed cell builds up a thermal pressure, positive in compression, whose slope with temperature is Σ c·γᵢ/V over the modes, where c is a mode's heat capacity. Letting the cell yield turns that into α = S·Σ c·γ/V. At 300 K, Cv = 2.8706 k per atom and V = 22.480 Å³ per atom, so Cv/V = 1.7630 MPa/K.

| Direction | γ, weighted by heat capacity | Thermal pressure's slope (MPa/K) | α (10⁻⁶/K) |
| --- | --- | --- | --- |
| xx | 0.830 | 1.464 | 4.40 |
| yy | 1.440 | 2.538 | 13.80 |
| zz | 1.361 | 2.400 | 16.47 |
| yz | −0.003 | −0.006 | −0.11 |
| xz | 0.380 | 0.670 | 20.64 |
| xy | 0.002 | 0.003 | 0.09 |

The first three add up to a volume coefficient of 34.7×10⁻⁶/K, and the shears are engineering strains. The tensor's principal values are −1.5, 13.8, 22.4×10⁻⁶/K. Zero-point motion alone swells the static cell by 0.37% in volume. The heat capacity at constant pressure adds T·V·α·C·α, which is 0.0463 k per atom at 300 K.

| T (K) | γ = αBV/Cv | α along a (10⁻⁶/K) | along b | along c | α volume | Volume over the static one (%) | Cp (J/(K mol of atoms)) |
| --- | --- | --- | --- | --- | --- | --- | --- |
| 30 | 1.203 | −0.32 | 2.14 | 3.07 | 5.15 | 0.378 | 3.554 |
| 40 | 1.194 | −0.06 | 3.64 | 4.97 | 8.94 | 0.385 | 6.216 |
| 50 | 1.193 | 0.45 | 5.10 | 6.68 | 12.72 | 0.396 | 8.856 |
| 75 | 1.197 | 1.82 | 8.07 | 9.93 | 20.46 | 0.438 | 14.211 |
| 100 | 1.200 | 2.76 | 10.03 | 11.97 | 25.46 | 0.496 | 17.671 |
| 125 | 1.202 | 3.33 | 11.29 | 13.23 | 28.59 | 0.564 | 19.845 |
| 150 | 1.203 | 3.70 | 12.10 | 14.05 | 30.60 | 0.638 | 21.252 |
| 200 | 1.204 | 4.09 | 13.04 | 14.96 | 32.86 | 0.797 | 22.871 |
| 250 | 1.204 | 4.29 | 13.52 | 15.43 | 34.01 | 0.964 | 23.731 |
| 300 | 1.205 | 4.40 | 13.80 | 15.69 | 34.67 | 1.136 | 24.253 |
| 350 | 1.205 | 4.47 | 13.97 | 15.86 | 35.07 | 1.311 | 24.603 |
| 400 | 1.205 | 4.51 | 14.08 | 15.97 | 35.34 | 1.487 | 24.859 |
| 450 | 1.205 | 4.54 | 14.16 | 16.04 | 35.53 | 1.664 | 25.058 |
| 500 | 1.205 | 4.57 | 14.22 | 16.10 | 35.66 | 1.842 | 25.221 |
| 600 | 1.205 | 4.59 | 14.29 | 16.17 | 35.84 | 2.200 | 25.483 |
| 700 | 1.205 | 4.61 | 14.34 | 16.22 | 35.95 | 2.559 | 25.697 |
| 800 | 1.205 | 4.62 | 14.37 | 16.24 | 36.02 | 2.918 | 25.885 |
| 900 | 1.205 | 4.63 | 14.39 | 16.26 | 36.07 | 3.279 | 26.058 |
| 1000 | 1.205 | 4.64 | 14.40 | 16.28 | 36.10 | 3.640 | 26.222 |

Under 30 K the mesh is too coarse for the few modes that count.

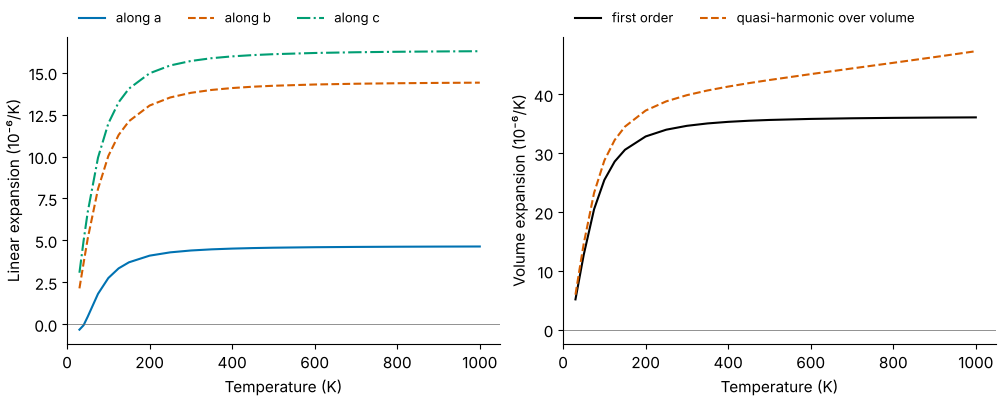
The coefficients of thermal expansion of S135, along the conventional cell's axes to first order (left) and of its volume (right). The quasi-harmonic curve ends where its least free energy leaves the volumes in the fit, or at 1,000 K.

#### The quasi-harmonic approximation over volume

At each of these volumes the cell's shape and the atoms were relaxed in the static potential, and the phonons were calculated again. Energies are in meV per atom, the static one being measured from the static minimum.

| Change (%) | Volume (Å³/atom) | Static energy | Static pressure (GPa) | Lowest mode (THz) | Mean (THz) | Phonons' free energy at 0 K | 300 K | 600 K | 900 K | In the fit |
| --- | --- | --- | --- | --- | --- | --- | --- | --- | --- | --- |
| 0.0 | 22.480 | 0.00 | 0.000 | 0.24 | 4.265 | 26.46 | −35.07 | −180.25 | −365.43 | yes |
| 1.0 | 22.705 | 0.42 | −0.600 | 0.23 | 4.214 | 26.14 | −36.03 | −182.11 | −368.21 | yes |
| 2.0 | 22.930 | 1.67 | −1.170 | 0.23 | 4.161 | 25.81 | −37.07 | −184.12 | −371.21 | yes |
| 3.5 | 23.267 | 4.98 | −1.968 | 0.22 | 4.081 | 25.31 | −38.71 | −187.31 | −375.97 | yes |
| 5.0 | 23.604 | 9.90 | −2.693 | 0.21 | 3.999 | 24.81 | −40.49 | −190.79 | −381.16 | yes |
| 7.0 | 24.054 | 18.69 | −3.552 | 0.20 | 3.909 | 24.25 | −42.42 | −194.54 | −386.76 | yes |
| 9.5 | 24.616 | 32.82 | −4.477 | 0.19 | 3.799 | 23.56 | −45.01 | −199.60 | −394.33 | yes |

The scan's 2 volumes below the static one aren't shown, and the fit uses none of them.

Modes that are imaginary or under 0.1 THz are left out of the sums, and take their entropy with them. So the fit uses the longest run of volumes round the static one in which a real lowest mode keeps a third of its frequency, the share that is left out changes by under 0.05%, the cell relaxed, and the results lie on smooth curves.

The static energy is fitted by a third-order Birch–Murnaghan curve, which gives the calculated pressures within 0.02 GPa, and the phonons' free energy by a parabola, which misses it at 300 K by at most 0.144 meV per atom. Their sum F is least at the equilibrium volume. There B = V·∂²F/∂V², α = (∂s/∂V)/B with s the entropy, and Cp = Cv + T·V·B·α².

| T (K) | Volume (Å³/atom) | B (GPa) | α volume (10⁻⁶/K) | The same to first order | Cp (J/(K mol of atoms)) |
| --- | --- | --- | --- | --- | --- |
| 0 | 22.5738 | 62.4 | 0.0 | 0.0 | 0.000 |
| 50 | 22.5796 | 62.2 | 14.6 | 12.7 | 8.914 |
| 75 | 22.5908 | 61.9 | 23.2 | 20.5 | 14.280 |
| 100 | 22.6053 | 61.7 | 28.8 | 25.5 | 17.736 |
| 125 | 22.6229 | 61.4 | 32.3 | 28.6 | 19.904 |
| 150 | 22.6416 | 61.1 | 34.5 | 30.6 | 21.304 |
| 200 | 22.6827 | 60.6 | 37.3 | 32.9 | 22.913 |
| 250 | 22.7259 | 60.0 | 38.8 | 34.0 | 23.769 |
| 300 | 22.7708 | 59.4 | 39.9 | 34.7 | 24.289 |
| 350 | 22.8167 | 58.8 | 40.7 | 35.1 | 24.641 |
| 400 | 22.8631 | 58.2 | 41.3 | 35.3 | 24.901 |
| 450 | 22.9112 | 57.6 | 41.9 | 35.5 | 25.106 |
| 500 | 22.9592 | 57.0 | 42.5 | 35.7 | 25.277 |
| 600 | 23.0580 | 55.8 | 43.5 | 35.8 | 25.562 |
| 700 | 23.1600 | 54.6 | 44.4 | 35.9 | 25.807 |
| 800 | 23.2641 | 53.4 | 45.4 | 36.0 | 26.033 |
| 900 | 23.3709 | 52.3 | 46.4 | 36.1 | 26.253 |
| 1000 | 23.4809 | 51.1 | 47.4 | 36.1 | 26.473 |

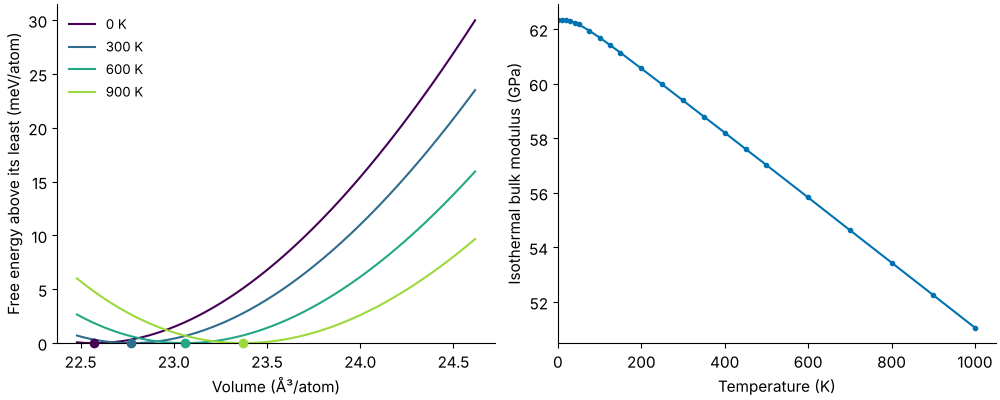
The fitted quasi-harmonic free energy of S135 against volume, each curve measured from its own lowest value, with a dot on each minimum that lies inside the range (left). The bulk modulus is the curvature at the minimum (right). Volumes below the static one aren't shown.

#### Error bars

The first-order calculation was repeated with a supercell of 100 atoms, a mesh of 14×8×6 and strains of ±1.0%. Its lowest mode is 0.31 THz. At 300 K the two runs give the following.

| Run | α along a (10⁻⁶/K) | along b | along c | α volume | γ = αBV/Cv | Static B (GPa) | Cp (J/(K mol of atoms)) | Entropy (J/(K mol of atoms)) |
| --- | --- | --- | --- | --- | --- | --- | --- | --- |
| Main | 4.40 | 13.80 | 15.69 | 34.67 | 1.20 | 61.27 | 24.25 | 37.33 |
| Repeated | 9.27 | 12.56 | 14.41 | 36.95 | 1.28 | 61.05 | 24.26 | 37.33 |

The fit over volume was repeated without an outer volume.

| Fit | B (GPa) | α volume (10⁻⁶/K) |
| --- | --- | --- |
| All volumes | 59.39 | 39.88 |
| Without the largest | 58.82 | 39.87 |

| Value | Source | Arithmetic | Change |
| --- | --- | --- | --- |
| Volume expansion, first order (10⁻⁶/K) | supercell, mesh and strain | 36.95 − 34.67 | 2.28 |
| Volume expansion, first order (10⁻⁶/K) | the two theories | 39.88 − 34.67 | 5.21 |
| Volume expansion, quasi-harmonic over volume (10⁻⁶/K) | the two theories | 34.67 − 39.88 | −5.21 |
| Volume expansion, quasi-harmonic over volume (10⁻⁶/K) | the fit's range | 39.87 − 39.88 | −0.01 |
| Grüneisen parameter, αBV/Cv | supercell, mesh and strain | 1.28 − 1.20 | 0.08 |
| Grüneisen parameter, αBV/Cv | the two theories | 5.21 × 0.0348, which is BV/Cv in 10⁶ K | 0.18 |
| Cp (J/(K mol of atoms)) | supercell, mesh and strain | 24.26 − 24.25 | 0.01 |
| Cp (J/(K mol of atoms)) | the expansion's bar | 2 × 5.69/37.71 × 0.39, which is Cp − Cv; 37.71 is the sum of the principal expansions without their signs | 0.12 |
| Vibrational entropy (J/(K mol of atoms)) | supercell, mesh and strain | 37.33 − 37.33 | 0.00 |
| Static bulk modulus (GPa) | supercell, mesh and strain | 61.05 − 61.27 | −0.22 |
| Bulk modulus, quasi-harmonic over volume (GPa) | the fit's range | 58.82 − 59.39 | −0.57 |

A value's bar is the root of the sum of the squares of its changes, and at least one in the last place that is printed.

### The polymorph's values

| At 300 K | Value | Error bar | The bar covers |
| --- | --- | --- | --- |
| Volume expansion, first order (10⁻⁶/K) | 34.7 | ±5.7 | supercell, mesh and strain; the two theories |
| Volume expansion, quasi-harmonic over volume (10⁻⁶/K) | 39.9 | ±5.2 | the two theories; the fit's range |
| Grüneisen parameter, αBV/Cv | 1.20 | ±0.20 | supercell, mesh and strain; the two theories |
| Cp (J/(K mol of atoms)) | 24.25 | ±0.12 | supercell, mesh and strain; the expansion's bar |
| Vibrational entropy (J/(K mol of atoms)) | 37.33 | ±0.01 | supercell, mesh and strain |
| Static bulk modulus (GPa) | 61.3 | ±0.2 | supercell, mesh and strain |
| Bulk modulus, quasi-harmonic over volume (GPa) | 59.4 | ±0.6 | the fit's range |
| Cp (J/(g K)) | 0.245 | ±0.001 | supercell, mesh and strain; the expansion's bar |
| Debye temperature of the hot limit, from the mean square frequency (K) | 284 | not calculated | nothing |

The linear expansion of S135 at 300 K, to first order and in 10⁻⁶/K, is:

| Run | Along a | Along b | Along c | Least principal value | Middle | Greatest |
| --- | --- | --- | --- | --- | --- | --- |
| Main | 4.4 | 13.8 | 15.7 | −1.5 | 13.8 | 22.4 |
| Repeated with other settings | 9.3 | 12.6 | 14.4 | 2.2 | 12.6 | 22.2 |

No bar covers anharmonicity beyond the quasi-harmonic level or the functional's error. As relaxed in the potential, S135 has only the symmetry P1 within the tolerance used, so tensors' entries that DFT's Cm forbids, and small differences between its equal sites, shouldn't be trusted. This potential isn't exactly invariant under rotation, so that need not be a real distortion. The potential has no spins, so magnetic order, its heat capacity and its coupling to the lattice are left out. No separate long-range electric term is added to the phonons, so the splitting of longitudinal from transverse optical modes is missing at Γ and rough near it. Values above room temperature assume that the phase survives. The electrons' heat capacity is left out.

## Thermal conductivity of the lattice of polymorph S135

The potential here is PET-OMat (pet-omat-s v1.0.0), an open one that learned PBE and covers these elements. It has no spin–orbit coupling, and no bar covers that. U is given a mass of 238.03, and the heat and damage of radioactive decay are left out.

Phonons carry heat in two ways. Each mode travels as a particle until it is scattered, which gives κ = Σ c·v·v·τ/V from its heat capacity c, group velocity v and lifetime τ. Where branches lie closer together than their widths, heat also passes between them like a wave. That second part, the coherence, comes from the terms of the Green–Kubo formula that join two different branches at one wave vector, each weighted by a Lorentzian of their difference in frequency with the sum of their widths. It is negligible in simple crystals, but its share grows with temperature, and it can dominate in large or soft cells. Both need the modes' widths, and so the cubic part of the energy.

### Polymorph S135

The structure (10 atoms in the primitive cell) is at rest in the potential, and its harmonic constants come from a supercell of 240 atoms.

#### How anharmonic it is

Six supercells were drawn at each temperature from the harmonic phonons' own distribution of displacements, with zero-point motion and without modes under 0.3 THz. The measure is the rms of the force that the harmonic constants miss, over the rms of the whole force. Perturbation theory is taken here to be rough where that passes 0.4.

| T (K) | All atoms | Cr | Se | Yb | U |
| --- | --- | --- | --- | --- | --- |
| 100 | 0.143 | 0.147 | 0.142 | 0.147 | 0.135 |
| 300 | 0.220 | 0.233 | 0.219 | 0.219 | 0.194 |
| 600 | 0.297 | 0.298 | 0.300 | 0.335 | 0.244 |

#### Third-order force constants

Each atom of the primitive cell was moved by ±0.03 Å along each axis, together with each atom within 6.05 Å of it, in a supercell of 100 atoms. That took 14,688 supercells. From the force F on a third atom, Φ = −[F(+,+) − F(+,−) − F(−,+) + F(−,−)]/(4h²), where h is the step. The constants were kept for the 8,560 ordered sets of three atoms, the first in the primitive cell, that all lie within that range of one another. They should not depend on the order of the three, and averaging over the orders changed them by 0.93%. They should also sum to zero over any one atom, since moving the whole crystal costs nothing. The cut-off breaks that rule slightly, and restoring it changed them by 1.84%.

#### Widths

A mode decays into two others, or merges with one, at a rate given by the golden rule, and its width is that rate over 2π. The sum runs over a mesh of 896 wave vectors, of which 450 are distinct, with tetrahedra for the conservation of energy. Natural isotopes add a width that doesn't depend on temperature. Widths here are full widths in THz, and a lifetime is τ = 1/(2π × width). These are the optical modes at Γ. The rule fails for a mode that is wider than its frequency, and overstates the isotopes' width in a flat branch. No separate long-range electric term is added to the phonons, so the splitting of longitudinal from transverse optical modes is missing at Γ and rough near it.

| Mode | THz | Width at 100 K | 300 K | 600 K | From isotopes | Lifetime at 300 K (ps) |
| --- | --- | --- | --- | --- | --- | --- |
| 4 | 1.89 | 0.0073 | 0.0266 | 0.0542 | 0.0003 | 5.93 |
| 5 | 1.95 | 0.0095 | 0.0339 | 0.0689 | 0.0001 | 4.69 |
| 6 | 2.41 | 0.0087 | 0.0366 | 0.0758 | 0.0005 | 4.29 |
| 7 | 2.53 | 0.0080 | 0.0291 | 0.0593 | 0.0008 | 5.33 |
| 8 | 2.72 | 0.0151 | 0.0502 | 0.1016 | 0.0005 | 3.14 |
| 9 | 3.03 | 0.0117 | 0.0425 | 0.0868 | 0.0053 | 3.33 |
| 10 | 3.06 | 0.0069 | 0.0235 | 0.0477 | 0.0009 | 6.51 |
| 11 | 3.22 | 0.0153 | 0.0515 | 0.1043 | 0.0024 | 2.96 |
| 12 | 3.53 | 0.0201 | 0.0643 | 0.1295 | 0.0019 | 2.41 |
| 13 | 3.57 | 0.0100 | 0.0316 | 0.0636 | 0.0046 | 4.39 |
| 14 | 3.86 | 0.0102 | 0.0316 | 0.0635 | 0.0042 | 4.45 |
| 15 | 3.87 | 0.0101 | 0.0314 | 0.0631 | 0.0055 | 4.32 |
| 16 | 4.04 | 0.0193 | 0.0571 | 0.1142 | 0.0026 | 2.67 |
| 17 | 4.55 | 0.0180 | 0.0570 | 0.1149 | 0.0085 | 2.43 |
| 18 | 4.63 | 0.0096 | 0.0311 | 0.0627 | 0.0036 | 4.59 |
| 19 | 4.65 | 0.0259 | 0.0755 | 0.1507 | 0.0027 | 2.04 |
| 20 | 4.94 | 0.0108 | 0.0318 | 0.0635 | 0.0017 | 4.75 |
| 21 | 5.03 | 0.0207 | 0.0583 | 0.1160 | 0.0098 | 2.34 |
| 22 | 5.13 | 0.0173 | 0.0497 | 0.0990 | 0.0032 | 3.01 |
| 23 | 5.29 | 0.0211 | 0.0595 | 0.1184 | 0.0050 | 2.46 |
| 24 | 5.62 | 0.0338 | 0.0917 | 0.1815 | 0.0177 | 1.45 |
| 25 | 6.15 | 0.0182 | 0.0490 | 0.0968 | 0.0332 | 1.94 |
| 26 | 6.54 | 0.0252 | 0.0663 | 0.1308 | 0.0000 | 2.40 |
| 27 | 6.90 | 0.0179 | 0.0464 | 0.0914 | 0.0243 | 2.25 |
| 28 | 7.08 | 0.0270 | 0.0694 | 0.1366 | 0.0845 | 1.03 |
| 29 | 7.24 | 0.0311 | 0.0796 | 0.1565 | 0.0166 | 1.65 |
| 30 | 7.36 | 0.0186 | 0.0475 | 0.0933 | 0.0160 | 2.51 |

Over the whole mesh at 300 K, with the branches numbered by frequency and the means weighted by heat capacity:

| Branch | Mean THz | Heat capacity (kJ/(m³ K)) | Mean speed (km/s) | Mean width (THz) | Particle conductivity (mW/(m K)) |
| --- | --- | --- | --- | --- | --- |
| 1 | 1.48 | 61.0 | 0.997 | 0.0220 | 436.4 |
| 2 | 1.63 | 61.0 | 1.116 | 0.0260 | 376.8 |
| 3 | 1.90 | 60.9 | 0.971 | 0.0255 | 428.2 |
| 4 | 2.14 | 60.8 | 0.754 | 0.0261 | 84.6 |
| 5 | 2.35 | 60.7 | 0.769 | 0.0293 | 82.9 |
| 6 | 2.57 | 60.6 | 0.732 | 0.0328 | 65.9 |
| 7 | 2.74 | 60.4 | 0.641 | 0.0365 | 57.5 |
| 8 | 2.94 | 60.3 | 0.534 | 0.0393 | 30.8 |
| 9 | 3.10 | 60.2 | 0.408 | 0.0366 | 20.6 |
| 10 | 3.26 | 60.0 | 0.483 | 0.0373 | 24.5 |
| 11 | 3.42 | 59.9 | 0.461 | 0.0424 | 23.1 |
| 12 | 3.59 | 59.8 | 0.419 | 0.0453 | 18.6 |
| 13 | 3.78 | 59.6 | 0.531 | 0.0505 | 26.3 |
| 14 | 3.92 | 59.4 | 0.609 | 0.0486 | 29.2 |
| 15 | 4.06 | 59.3 | 0.473 | 0.0494 | 20.1 |
| 16 | 4.21 | 59.1 | 0.515 | 0.0512 | 22.0 |
| 17 | 4.44 | 58.9 | 0.320 | 0.0603 | 7.7 |
| 18 | 4.55 | 58.8 | 0.302 | 0.0554 | 6.6 |
| 19 | 4.73 | 58.6 | 0.338 | 0.0584 | 7.7 |
| 20 | 4.89 | 58.4 | 0.283 | 0.0803 | 5.5 |
| 21 | 5.03 | 58.2 | 0.312 | 0.0623 | 6.3 |
| 22 | 5.21 | 58.0 | 0.427 | 0.0584 | 11.7 |
| 23 | 5.41 | 57.7 | 0.415 | 0.0638 | 9.9 |
| 24 | 5.64 | 57.4 | 0.210 | 0.1026 | 1.5 |
| 25 | 6.16 | 56.7 | 0.148 | 0.0967 | 0.8 |
| 26 | 6.46 | 56.2 | 0.130 | 0.0925 | 0.6 |
| 27 | 6.84 | 55.6 | 0.291 | 0.0798 | 5.1 |
| 28 | 6.96 | 55.4 | 0.232 | 0.0885 | 4.4 |
| 29 | 7.18 | 55.1 | 0.231 | 0.0810 | 2.5 |
| 30 | 7.34 | 54.8 | 0.240 | 0.0904 | 3.0 |

The heat capacity comes to 1.76 MJ/(m³ K), and the last column to 1.82 W/(m K). The mean mode moves at 0.48 km/s and has a width of 0.055 THz, against a mean spacing between branches of 7.46/30 = 0.25 THz. Weighted by the particle conductivity, the median speed is 1.81 km/s, the median lifetime 9.5 ps and the median mean free path 18 nm.

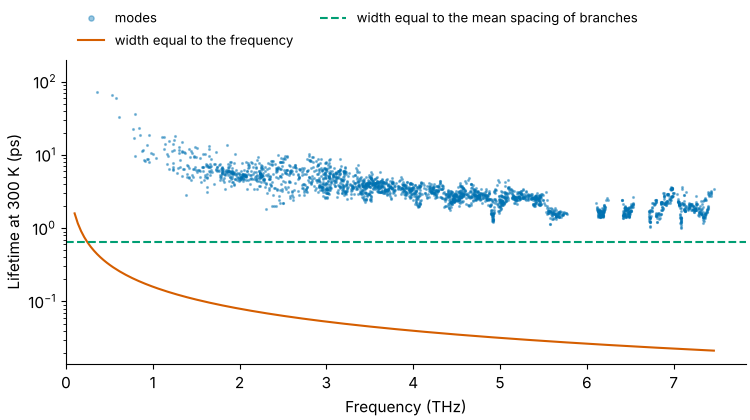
The lifetimes at 300 K of 2,500 modes of S135, picked at random from the mesh's distinct wave vectors. Modes below the dashed line overlap their neighbours, as do some above it where branches crowd. Below the solid line a mode would hardly oscillate, and none of those drawn lies there.

#### The conductivity

Conductivities are in W/(m K). x, y and z are the Cartesian axes in which the conventional cell's unit vectors are a = (−1.000, 0.000, 0.000), b = (0.000, 1.000, 0.000), c = (0.037, 0.000, −0.999).

| T (K) | xx | yy | zz | yz | xz | xy | Mean as particles | Mean between branches | Mean in total | Width ÷ frequency, capped at 100%, mean by heat capacity |
| --- | --- | --- | --- | --- | --- | --- | --- | --- | --- | --- |
| 50 | 11.737 | 24.103 | 13.004 | −0.223 | 1.194 | 0.299 | 16.270 | 0.011 | 16.281 | 0.1% |
| 100 | 4.086 | 9.296 | 4.582 | −0.064 | 0.373 | 0.076 | 5.948 | 0.040 | 5.988 | 0.4% |
| 150 | 2.533 | 5.982 | 2.883 | −0.036 | 0.208 | 0.043 | 3.738 | 0.061 | 3.799 | 0.6% |
| 200 | 1.866 | 4.484 | 2.147 | −0.026 | 0.141 | 0.030 | 2.755 | 0.077 | 2.832 | 0.8% |
| 300 | 1.253 | 3.050 | 1.462 | −0.017 | 0.080 | 0.019 | 1.821 | 0.101 | 1.922 | 1.1% |
| 400 | 0.964 | 2.348 | 1.136 | −0.012 | 0.052 | 0.014 | 1.364 | 0.118 | 1.483 | 1.5% |
| 500 | 0.797 | 1.929 | 0.946 | −0.010 | 0.034 | 0.011 | 1.092 | 0.132 | 1.224 | 1.9% |
| 600 | 0.688 | 1.651 | 0.821 | −0.008 | 0.023 | 0.009 | 0.911 | 0.142 | 1.053 | 2.3% |
| 750 | 0.582 | 1.373 | 0.699 | −0.007 | 0.011 | 0.007 | 0.730 | 0.155 | 0.884 | 2.9% |
| 900 | 0.513 | 1.187 | 0.619 | −0.006 | 0.003 | 0.006 | 0.609 | 0.164 | 0.773 | 3.4% |

At 300 K the principal values are 1.23, 1.49 and 3.05, and the terms between branches give 5% of the mean. From 300 to 600 K the mean goes as T to the power −0.87, where particles with a classical heat capacity would give −1. The value at 50 K hangs on few modes, and is the least sure.

With the heat capacity C, the mean conductivity gives the diffusivity κ/C, which sets how fast a change of temperature spreads, and the effusivity √(κC), which sets how much heat a surface takes up.

| T (K) | κ (W/(m K)) | C (MJ/(m³ K)) | Diffusivity (mm²/s) | Effusivity (W √s/(m² K)) |
| --- | --- | --- | --- | --- |
| 100 | 5.99 | 1.30 | 4.61 | 2790 |
| 300 | 1.92 | 1.76 | 1.09 | 1840 |
| 600 | 1.05 | 1.82 | 0.578 | 1390 |

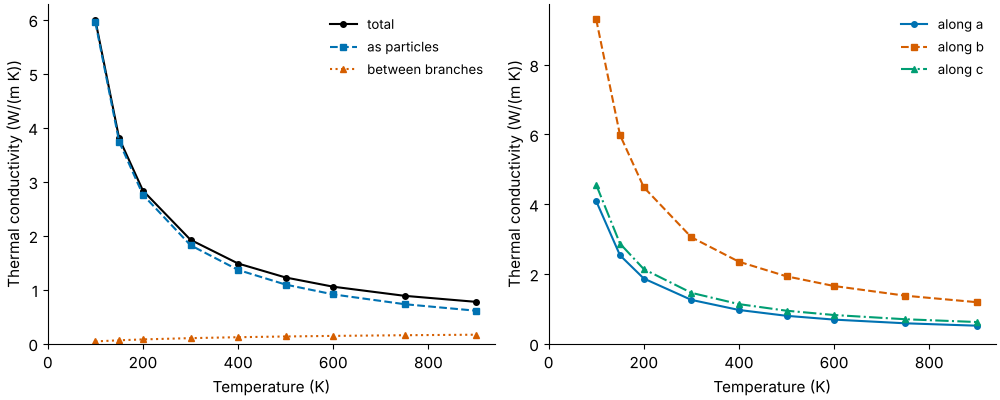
The lattice's thermal conductivity of S135, from the first run (on a mesh, with Lorentzian lines), as the mean over directions with its two parts (left), and in total along the conventional cell's axes (right).

#### Which phonons carry it

| Frequency (THz) | Particle conductivity at 300 K (mW/(m K)) |
| --- | --- |
| 0.00 to 0.37 | 27.9 |
| 0.37 to 0.75 | 294.8 |
| 0.75 to 1.12 | 327.0 |
| 1.12 to 1.49 | 353.9 |
| 1.49 to 1.87 | 200.4 |
| 1.87 to 2.24 | 143.6 |
| 2.24 to 2.61 | 110.0 |
| 2.61 to 2.99 | 99.7 |
| 2.99 to 3.36 | 56.7 |
| 3.36 to 3.73 | 52.4 |
| 3.73 to 4.11 | 51.5 |
| 4.11 to 4.48 | 36.3 |
| 4.48 to 4.85 | 17.4 |
| 4.85 to 5.23 | 17.9 |
| 5.23 to 5.60 | 13.8 |
| 5.60 to 5.97 | 1.1 |
| 5.97 to 6.35 | 0.8 |
| 6.35 to 6.72 | 0.7 |
| 6.72 to 7.09 | 9.5 |
| 7.09 to 7.47 | 5.5 |

| Mean free path up to (nm) | Share of the particle conductivity |
| --- | --- |
| 0.48 | 0.3% |
| 0.96 | 1.6% |
| 1.9 | 6.0% |
| 3.9 | 17.6% |
| 7.7 | 34.0% |
| 15 | 46.9% |
| 31 | 63.4% |
| 62 | 79.9% |
| 124 | 90.6% |

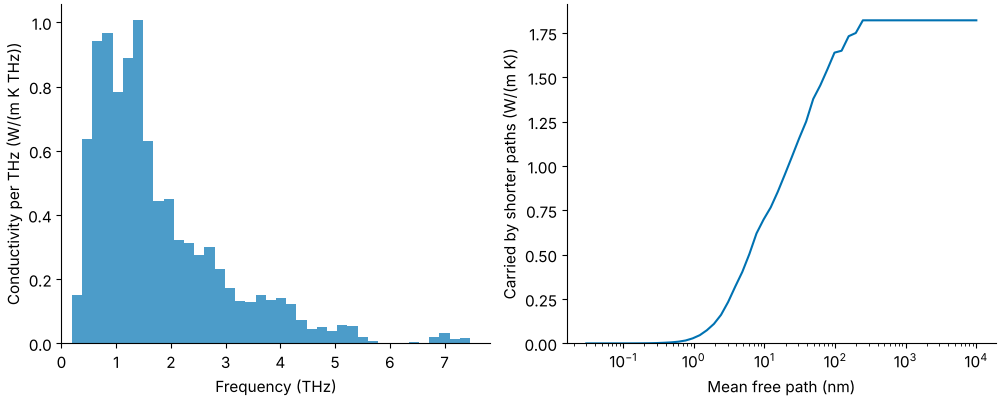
Which phonons of S135 carry the particle part of the conductivity at 300 K, by frequency (left) and accumulated over mean free path (right). Half of it comes from under 1.4 THz, and half from paths shorter than 18 nm.

Walls a distance L apart add a rate of about v/L to each mode. This is the mean conductivity with them, taking the terms between branches as unchanged, beside that of an isotopically pure crystal.

| T (K) | Large crystal | L = 10 nm | L = 30 nm | L = 100 nm | L = 1,000 nm | No isotopes |
| --- | --- | --- | --- | --- | --- | --- |
| 100 | 5.99 | 1.17 | 2.09 | 3.33 | 5.28 | 6.26 |
| 300 | 1.92 | 0.848 | 1.20 | 1.53 | 1.86 | 1.96 |
| 600 | 1.05 | 0.635 | 0.800 | 0.936 | 1.04 | 1.07 |

#### Convergence

At 300 K, as means over directions in W/(m K):

| Run | Wave vectors | Range of the constants (Å) | As particles | Between branches | Total |
| --- | --- | --- | --- | --- | --- |
| Main | 896 | 6.05 | 1.821 | 0.101 | 1.922 |
| Coarser mesh | 360 | 6.05 | 1.717 | 0.104 | 1.821 |
| Coarser mesh and shorter range | 360 | 4.95 | 2.027 | 0.098 | 2.125 |

The runs' differences give an error bar on the mean at 300 K. Where the finer mesh gives more, what a mesh misses is taken to go as its spacing.

| Source | Arithmetic | Change (W/(m K)) |
| --- | --- | --- |
| Mesh, carried on to an endless one | (1.922 − 1.821)/(∛(896/360) − 1) | 0.284 |
| Range of the constants | 2.125 − 1.821 | 0.304 |

The root of the sum of their squares is 0.416 W/(m K).

A finite mesh misses the longest sound waves, and relaxation times treat collisions that keep the crystal momentum as if they resisted the flow. Both tend to make the value too low, and leaving out four-phonon scattering and defects makes it too high.

### The polymorph's values

At 300 K the mean is 1.9 ± 0.4 W/(m K). That bar is the mean's alone, and covers the mesh and the range of the third-order constants, but those constants weren't tested against DFT for S135. It doesn't cover the harmonic supercell's size, four-phonon scattering, the shift of frequencies with temperature or defects, which may matter more.

At 300 K S135 conducts 1.25, 3.05 and 1.46 W/(m K) along its conventional axes a, b and c. Half of its particle part comes from mean free paths under 18 nm, and grains of 30 nm would bring the mean down to 1.20 W/(m K).

In S135 a shorter range for the third-order constants changes the value by 17%, so it isn't converged in that range. This is the lattice's part alone. If it is a metal, as in the DFT that relaxed it, the electrons carry heat too and scatter the phonons, and both are left out. As relaxed in the potential, S135 has only the symmetry P1 within the tolerance used, so tensors' entries that DFT's Cm forbids, and small differences between its equal sites, shouldn't be trusted. This potential isn't exactly invariant under rotation, so that need not be a real distortion. The potential has no spins, so magnetic order, its heat capacity and its coupling to the lattice are left out. No separate long-range electric term is added to the phonons, so the splitting of longitudinal from transverse optical modes is missing at Γ and rough near it. The values are for a perfect crystal, and assume that the phase survives at each temperature.



## Powder patterns and thermal motion of polymorph S135

DFT here is VASP in r²SCAN+rVV10.

The potential here is PET-OMat (pet-omat-s v1.0.0), an open one that learned PBE and covers these elements. It has no spin–orbit coupling, and no bar covers that. U is given a mass of 238.03, and the heat and damage of radioactive decay are left out.

A powder pattern is how a laboratory would recognise the phase. The lines' places follow from the cell by Bragg's law, λ = 2d sin θ, and their strengths from the structure factor F = Σ f·exp(−2π² g·U·g)·exp(2πi g·r), summed over the atoms. Here g is the reciprocal vector of length 1/d, r an atom's place, U its tensor of mean square displacements, and f its scattering strength. For X-rays f starts at the atomic number and falls with sin θ/λ, and for neutrons it's a fixed length, which doesn't grow with the atomic number. Both come from standard tables for neutral, natural atoms. The wavelength is set to λ = 1.5406 Å (copper Kα₁) throughout.

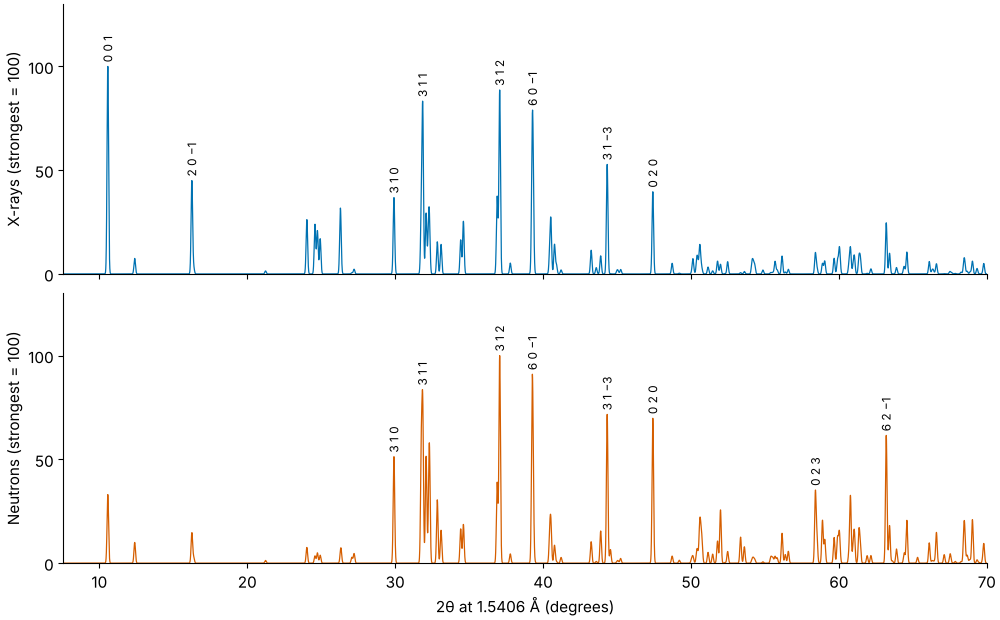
The calculated powder pattern of S135, for X-rays (top) and neutrons (bottom). Lines are given a full width of 0.12°, and some strong peaks are labelled, in the conventional cell of S135, by the reflection that adds the most at their top.

### Polymorph S135

DFT's static cell, in Cm, has a = 14.252, b = 3.814 and c = 8.318 Å, with α = 90.0°, β = 90.8° and γ = 90.0°. The thermal strain comes from PET-OMat's phonons in twelve strained cells. To first order it is the elastic compliance times Σ E·γ/V, where E is a mode's energy with its zero-point part, γ its Grüneisen tensor and V the volume. At 300 K that gives 0.15%, 0.45% and 0.51% along a, b and c. The cell then has a = 14.275, b = 3.831 and c = 8.361 Å, with α = 90.0°, β = 90.4° and γ = 90.0°, which is 1.1% larger in volume. The fractional coordinates are left as DFT's.

#### Thermal motion

An atom of mass m has U = Σ E·e·e*/(m·ω²), averaged over the mesh's wave vectors and summed over the branches, where E is a mode's energy with its zero-point part and e the atom's part of its eigenvector. These come from PET-OMat's harmonic phonons, on a mesh of 20×10×8. A finite mesh misses a little of the longest waves' motion. At 300 K the distinct sites have the following, in Å², with B = 8π²U for the mean.

| Element and Wyckoff letter | x | y | z | Least U | Middle | Greatest | Mean U | B |
| --- | --- | --- | --- | --- | --- | --- | --- | --- |
| Cr a | 0.3135 | 0.5000 | 0.3510 | 0.0066 | 0.0069 | 0.0084 | 0.0073 | 0.58 |
| Cr a | 0.1952 | 0.0000 | 0.6422 | 0.0066 | 0.0069 | 0.0082 | 0.0072 | 0.57 |
| Se a | 0.4625 | 0.5000 | 0.1760 | 0.0061 | 0.0080 | 0.0118 | 0.0086 | 0.68 |
| Se a | 0.0500 | 0.0000 | 0.8238 | 0.0064 | 0.0075 | 0.0095 | 0.0078 | 0.61 |
| Se a | 0.2598 | 0.0000 | 0.1592 | 0.0059 | 0.0067 | 0.0078 | 0.0068 | 0.54 |
| Se a | 0.2494 | 0.5000 | 0.8268 | 0.0061 | 0.0067 | 0.0074 | 0.0067 | 0.53 |
| Se a | 0.1469 | 0.5000 | 0.4578 | 0.0069 | 0.0082 | 0.0095 | 0.0082 | 0.65 |
| Se a | 0.3609 | 0.0000 | 0.5305 | 0.0068 | 0.0076 | 0.0093 | 0.0079 | 0.62 |
| Yb a | 0.3950 | 0.0000 | 0.8878 | 0.0069 | 0.0070 | 0.0096 | 0.0079 | 0.62 |
| U a | 0.1100 | 0.5000 | 0.0937 | 0.0057 | 0.0065 | 0.0086 | 0.0069 | 0.55 |

| T (K) | Mean U of Cr | Mean U of Se | Mean U of Yb | Mean U of U |
| --- | --- | --- | --- | --- |
| 0 | 0.0019 | 0.0017 | 0.0012 | 0.0010 |
| 100 | 0.0030 | 0.0030 | 0.0028 | 0.0025 |
| 200 | 0.0051 | 0.0053 | 0.0053 | 0.0047 |
| 300 | 0.0073 | 0.0077 | 0.0079 | 0.0069 |
| 400 | 0.0095 | 0.0101 | 0.0105 | 0.0092 |
| 600 | 0.0142 | 0.0151 | 0.0156 | 0.0138 |
| 900 | 0.0211 | 0.0226 | 0.0234 | 0.0206 |

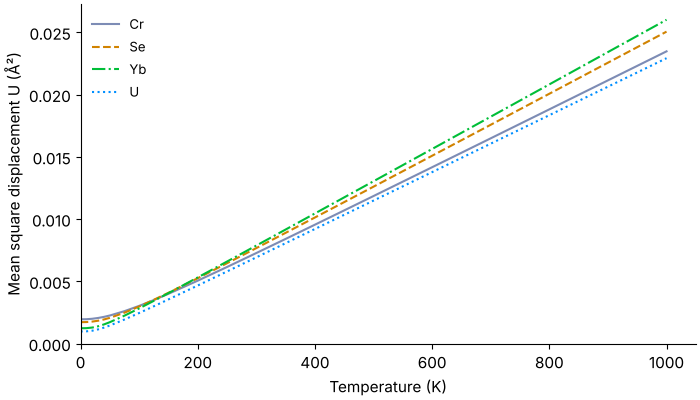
The harmonic mean square displacement along one direction in S135, averaged over directions and over each element's atoms. What remains at 0 K is zero-point motion.

#### The strongest X-ray line, worked through

For 0 0 1, d = 8.3605 Å, so 2θ = 10.57° and sin θ/λ = 0.0598 per Å. Each element's sum is over its atoms in the calculated cell of 10, and holds their phases and thermal factors.

| Element | f (electrons) | Sum, real part | Imaginary part |
| --- | --- | --- | --- |
| Cr | 23.08 | −1.217 | 0.026 |
| Se | 32.99 | −0.047 | 0.026 |
| Yb | 68.27 | 0.760 | −0.646 |
| U | 89.52 | 0.830 | 0.554 |

Adding f times each sum gives |F| = 96.7 electrons. The line's strength is |F|² times the number of equivalent reflections, 2, times the Lorentz and polarisation factor (1 + cos²2θ)/(sin²θ·cos θ) = 232.6. Neutrons have the same form without the factor 1 + cos²2θ.

#### Lines

From 2θ = 3.1° to 70°, 112 distinct reflections reach 1% of the strongest for X-rays or for neutrons. Reflections that overlap are listed apart.

| h k l | d (Å) | 2θ (°) | Equivalents | X-ray F (electrons) | X-ray strength (strongest = 100) | Neutron F (fm) | Neutron strength (strongest = 100) |
| --- | --- | --- | --- | --- | --- | --- | --- |
| 0 0 1 | 8.3605 | 10.57 | 2 | 96.7 | 100.0 | 12.0 | 33.1 |
| 2 0 0 | 7.1371 | 12.39 | 2 | 31.0 | 7.5 | 7.7 | 10.0 |
| 2 0 −1 | 5.4485 | 16.26 | 2 | 100.2 | 44.8 | 12.2 | 14.6 |
| 2 0 1 | 5.4081 | 16.38 | 2 | 26.2 | 3.0 | 5.2 | 2.7 |
| 0 0 2 | 4.1803 | 21.24 | 2 | 23.7 | 1.4 | 4.7 | 1.3 |
| 1 1 0 | 3.7003 | 24.03 | 4 | 81.1 | 26.2 | 9.1 | 7.6 |
| 2 0 −2 | 3.6190 | 24.58 | 2 | 112.1 | 23.8 | 8.9 | 3.5 |
| 2 0 2 | 3.5953 | 24.74 | 2 | 105.4 | 20.8 | 10.7 | 5.0 |
| 4 0 0 | 3.5686 | 24.93 | 2 | 96.0 | 17.0 | 9.5 | 3.8 |
| 1 1 −1 | 3.3861 | 26.30 | 4 | 96.1 | 30.4 | 4.4 | 1.5 |
| 1 1 1 | 3.3813 | 26.34 | 4 | 23.2 | 1.8 | 9.0 | 6.3 |
| 4 0 −1 | 3.2911 | 27.07 | 2 | 19.5 | 0.6 | 8.8 | 2.8 |
| 4 0 1 | 3.2732 | 27.22 | 2 | 38.6 | 2.3 | 11.3 | 4.6 |
| 3 1 0 | 2.9841 | 29.92 | 4 | 121.3 | 36.8 | 29.2 | 51.3 |
| 3 1 −1 | 2.8146 | 31.77 | 4 | 111.6 | 27.3 | 31.1 | 52.1 |
| 3 1 1 | 2.8063 | 31.86 | 4 | 189.4 | 78.3 | 36.8 | 72.5 |
| 0 0 3 | 2.7868 | 32.09 | 2 | 164.9 | 29.2 | 44.2 | 51.5 |
| 1 1 −2 | 2.7734 | 32.25 | 4 | 88.7 | 16.7 | 12.8 | 8.6 |
| 1 1 2 | 2.7681 | 32.31 | 4 | 102.5 | 22.2 | 32.2 | 53.8 |
| 4 0 −2 | 2.7243 | 32.85 | 2 | 123.1 | 15.5 | 34.8 | 30.5 |
| 4 0 2 | 2.7041 | 33.10 | 2 | 119.0 | 14.2 | 25.3 | 15.9 |
| 2 0 −3 | 2.6026 | 34.43 | 2 | 133.4 | 16.4 | 26.7 | 16.5 |
| 2 0 3 | 2.5893 | 34.61 | 2 | 166.7 | 25.3 | 28.5 | 18.7 |
| 3 1 −2 | 2.4342 | 36.90 | 4 | 153.1 | 37.1 | 30.8 | 38.7 |
| 3 1 2 | 2.4234 | 37.07 | 4 | 237.5 | 88.5 | 49.8 | 100.0 |
| 6 0 0 | 2.3790 | 37.78 | 2 | 83.4 | 5.2 | 15.1 | 4.5 |
| 6 0 −1 | 2.2928 | 39.26 | 2 | 280.9 | 54.5 | 63.4 | 73.1 |
| 5 1 0 | 2.2892 | 39.33 | 4 | 172.2 | 40.8 | 30.3 | 33.4 |
| 1 1 −3 | 2.2282 | 40.45 | 4 | 85.9 | 9.5 | 19.6 | 13.3 |
| 1 1 3 | 2.2241 | 40.53 | 4 | 136.5 | 24.0 | 22.8 | 17.9 |
| 5 1 −1 | 2.2113 | 40.77 | 4 | 105.6 | 14.2 | 15.9 | 8.6 |
| 5 1 1 | 2.2045 | 40.90 | 4 | 36.4 | 1.7 | 2.6 | 0.2 |
| 4 0 −3 | 2.2045 | 40.90 | 2 | 65.7 | 2.7 | 5.3 | 0.5 |
| 4 0 3 | 2.1884 | 41.22 | 2 | 55.8 | 1.9 | 12.8 | 2.7 |
| 0 0 4 | 2.0901 | 43.25 | 2 | 143.2 | 11.4 | 26.0 | 10.3 |
| 6 0 −2 | 2.0744 | 43.60 | 2 | 74.5 | 3.0 | 7.4 | 0.8 |
| 6 0 2 | 2.0610 | 43.89 | 2 | 127.2 | 8.7 | 32.2 | 15.5 |
| 3 1 −3 | 2.0416 | 44.33 | 4 | 223.8 | 52.7 | 49.4 | 71.7 |
| 3 1 3 | 2.0320 | 44.55 | 4 | 10.1 | 0.1 | 15.0 | 6.5 |
| 5 1 −2 | 2.0130 | 45.00 | 4 | 36.9 | 1.4 | 5.0 | 0.7 |
| 2 0 −4 | 2.0100 | 45.07 | 2 | 49.1 | 1.2 | 8.0 | 0.9 |
| 5 1 2 | 2.0028 | 45.24 | 4 | 37.7 | 1.4 | 8.8 | 2.2 |
| 0 2 0 | 1.9157 | 47.42 | 2 | 295.8 | 39.6 | 73.1 | 69.9 |
| 0 2 1 | 1.8673 | 48.73 | 4 | 77.6 | 5.1 | 11.7 | 3.4 |
| 2 2 0 | 1.8502 | 49.21 | 4 | 20.8 | 0.4 | 7.5 | 1.4 |
| 1 1 −4 | 1.8214 | 50.04 | 4 | 22.6 | 0.4 | 8.6 | 1.8 |
| 1 1 4 | 1.8184 | 50.13 | 4 | 93.4 | 7.0 | 11.4 | 3.1 |
| 4 0 −4 | 1.8095 | 50.39 | 2 | 125.4 | 6.2 | 21.1 | 5.3 |
| 2 2 −1 | 1.8072 | 50.46 | 4 | 79.4 | 5.0 | 11.7 | 3.2 |
| 6 0 3 | 1.8027 | 50.59 | 2 | 181.2 | 12.8 | 38.9 | 17.7 |
| 7 1 0 | 1.8001 | 50.67 | 4 | 68.5 | 3.7 | 21.4 | 10.7 |
| 4 0 4 | 1.7976 | 50.75 | 2 | 64.9 | 1.6 | 26.9 | 8.4 |
| 8 0 0 | 1.7843 | 51.15 | 2 | 93.3 | 3.3 | 21.3 | 5.2 |
| 5 1 −3 | 1.7742 | 51.47 | 4 | 44.6 | 1.5 | 13.8 | 4.3 |
| 5 1 3 | 1.7637 | 51.79 | 4 | 89.1 | 5.9 | 21.3 | 10.2 |
| 7 1 1 | 1.7574 | 51.99 | 4 | 79.7 | 4.7 | 33.8 | 25.7 |
| 8 0 1 | 1.7423 | 52.48 | 2 | 125.4 | 5.6 | 21.8 | 5.2 |
| 3 1 −4 | 1.7158 | 53.35 | 4 | 29.9 | 0.6 | 24.2 | 12.5 |
| 3 1 4 | 1.7082 | 53.61 | 4 | 41.7 | 1.2 | 19.2 | 7.9 |
| 2 2 −2 | 1.6931 | 54.13 | 4 | 90.4 | 5.5 | 8.8 | 1.6 |
| 2 2 2 | 1.6907 | 54.21 | 4 | 84.8 | 4.8 | 10.3 | 2.2 |
| 4 2 0 | 1.6878 | 54.31 | 4 | 78.6 | 4.1 | 9.0 | 1.7 |
| 0 0 5 | 1.6721 | 54.86 | 2 | 76.2 | 1.9 | 7.8 | 0.6 |
| 7 1 −2 | 1.6573 | 55.39 | 4 | 31.6 | 0.6 | 10.9 | 2.4 |
| 4 2 −1 | 1.6556 | 55.46 | 4 | 14.8 | 0.1 | 8.5 | 1.5 |
| 4 2 1 | 1.6533 | 55.54 | 4 | 33.8 | 0.7 | 10.8 | 2.3 |
| 7 1 2 | 1.6493 | 55.68 | 4 | 98.3 | 6.1 | 12.8 | 3.3 |
| 8 0 −2 | 1.6455 | 55.82 | 2 | 78.6 | 1.9 | 15.9 | 2.5 |
| 8 0 2 | 1.6366 | 56.16 | 2 | 167.2 | 8.6 | 38.1 | 14.4 |
| 2 0 −5 | 1.6308 | 56.38 | 2 | 55.6 | 0.9 | 20.5 | 4.1 |
| 2 0 5 | 1.6253 | 56.58 | 2 | 86.0 | 2.2 | 24.2 | 5.7 |
| 0 2 3 | 1.5787 | 58.41 | 4 | 133.2 | 10.0 | 42.5 | 33.7 |
| 6 0 −4 | 1.5761 | 58.51 | 2 | 100.8 | 2.8 | 35.8 | 11.9 |
| 4 2 −2 | 1.5670 | 58.89 | 4 | 94.7 | 5.0 | 33.4 | 20.6 |
| 6 0 4 | 1.5644 | 59.00 | 2 | 69.7 | 1.3 | 8.9 | 0.7 |
| 4 2 2 | 1.5632 | 59.05 | 4 | 98.8 | 5.4 | 24.3 | 10.8 |
| 5 1 −4 | 1.5482 | 59.68 | 4 | 118.5 | 7.5 | 26.2 | 12.4 |
| 2 2 −3 | 1.5428 | 59.91 | 4 | 111.3 | 6.6 | 25.8 | 11.9 |
| 2 2 3 | 1.5400 | 60.02 | 4 | 135.1 | 9.7 | 27.3 | 13.4 |
| 5 1 4 | 1.5389 | 60.07 | 4 | 92.0 | 4.5 | 12.1 | 2.6 |
| 1 1 −5 | 1.5249 | 60.68 | 4 | 95.6 | 4.7 | 16.2 | 4.6 |
| 1 1 5 | 1.5227 | 60.78 | 4 | 154.2 | 12.2 | 42.7 | 31.9 |
| 4 0 −5 | 1.5185 | 60.96 | 2 | 121.6 | 3.8 | 29.0 | 7.3 |
| 7 1 −3 | 1.5167 | 61.05 | 4 | 124.9 | 8.0 | 28.3 | 14.0 |
| 4 0 5 | 1.5098 | 61.36 | 2 | 174.5 | 7.7 | 41.7 | 15.0 |
| 8 0 −3 | 1.5078 | 61.44 | 2 | 134.5 | 4.5 | 27.4 | 6.5 |
| 7 1 3 | 1.5075 | 61.46 | 4 | 75.9 | 2.9 | 9.0 | 1.4 |
| 8 0 3 | 1.4976 | 61.91 | 2 | 34.5 | 0.3 | 20.6 | 3.6 |
| 6 2 0 | 1.4921 | 62.16 | 4 | 70.8 | 2.5 | 14.7 | 3.7 |
| 6 2 −1 | 1.4700 | 63.20 | 4 | 228.3 | 24.6 | 61.0 | 61.6 |
| 9 1 0 | 1.4654 | 63.42 | 4 | 145.7 | 10.0 | 33.1 | 18.1 |
| 3 1 −5 | 1.4616 | 63.61 | 4 | 10.6 | 0.1 | 8.2 | 1.1 |
| 3 1 5 | 1.4558 | 63.89 | 4 | 81.8 | 3.1 | 20.5 | 6.8 |
| 4 2 −3 | 1.4460 | 64.38 | 4 | 54.4 | 1.3 | 5.1 | 0.4 |
| 9 1 −1 | 1.4451 | 64.42 | 4 | 75.4 | 2.6 | 17.0 | 4.6 |
| 9 1 1 | 1.4417 | 64.59 | 4 | 146.1 | 9.6 | 33.7 | 18.2 |
| 4 2 3 | 1.4414 | 64.61 | 4 | 46.0 | 1.0 | 12.5 | 2.5 |
| 10 0 0 | 1.4274 | 65.32 | 2 | 9.9 | 0.0 | 18.8 | 2.8 |
| 0 2 4 | 1.4123 | 66.11 | 4 | 118.1 | 6.0 | 25.1 | 9.8 |
| 10 0 −1 | 1.4088 | 66.29 | 2 | 81.2 | 1.4 | 10.8 | 0.9 |
| 6 2 −2 | 1.4073 | 66.37 | 4 | 64.5 | 1.8 | 7.2 | 0.8 |
| 6 2 2 | 1.4031 | 66.59 | 4 | 107.6 | 4.9 | 31.0 | 14.8 |
| 0 0 6 | 1.3934 | 67.12 | 2 | 25.4 | 0.1 | 23.2 | 4.1 |
| 9 1 −2 | 1.3859 | 67.53 | 4 | 38.1 | 0.6 | 16.0 | 3.8 |
| 2 0 −6 | 1.3695 | 68.45 | 2 | 162.7 | 5.3 | 43.0 | 13.7 |
| 7 1 −4 | 1.3685 | 68.51 | 4 | 101.3 | 4.1 | 27.2 | 10.9 |
| 2 0 6 | 1.3657 | 68.67 | 2 | 81.0 | 1.3 | 22.6 | 3.8 |
| 8 0 −4 | 1.3621 | 68.88 | 2 | 74.6 | 1.1 | 12.1 | 1.1 |
| 7 1 4 | 1.3595 | 69.03 | 4 | 125.6 | 6.2 | 37.9 | 21.0 |
| 5 1 −5 | 1.3541 | 69.34 | 4 | 79.0 | 2.4 | 10.4 | 1.6 |
| 10 0 2 | 1.3477 | 69.72 | 2 | 37.5 | 0.3 | 12.0 | 1.0 |
| 5 1 5 | 1.3464 | 69.80 | 4 | 113.7 | 5.0 | 25.2 | 9.2 |

### Limits

Texture, absorption, anomalous scattering and diffuse scattering are left out. The neutron pattern is the nuclei's alone, with no magnetic lines. As relaxed in the potential, S135 has only the symmetry P1 within the tolerance used, so tensors' entries that DFT's Cm forbids, and small differences between its equal sites, shouldn't be trusted. This potential isn't exactly invariant under rotation, so that need not be a real distortion. No separate long-range electric term is added to the phonons, so the splitting of longitudinal from transverse optical modes is missing at Γ and rough near it.

## Local structure and the atoms' vibrations of polymorph S135

The potential here is PET-OMat (pet-omat-s v1.0.0), an open one that learned PBE and covers these elements. It has no spin–orbit coupling, and no bar covers that. U is given a mass of 238.03, and the heat and damage of radioactive decay are left out.

Total scattering and X-ray absorption fine structure see distances between atoms, blurred by vibration. Neighbours tend to move together, so the blur is less than their separate motions would give. For two atoms joined by the unit vector d, the mean square relative displacement is σ² = d·U₁·d + d·U₂·d − 2⟨(d·u₁)(d·u₂)⟩, where U is an atom's own mean square displacement and the last term is summed over all the phonons with their phases.

### Polymorph S135

The phonons are PET-OMat's, from a supercell of 240 atoms and a mesh of 20×10×8 wave vectors. Distances are those of its static structure, with no thermal expansion.

#### Near contacts

Each row is a set of contacts that symmetry makes equal, in the first shell of its two elements. Two elements are listed if their shortest distance is within 1.25 times the larger of their nearest-neighbour distances. A shell ends at the widest gap in their distances that begins within 1.35 times the shortest. σ² is in Å². The last column is the share of the two atoms' separate motion at 300 K that their moving together removes.

| Pair | Length (Å) | In the primitive cell | σ² at 20 K | σ² at 100 K | σ² at 200 K | σ² at 300 K | σ² at 450 K | σ² at 600 K | Correlation |
| --- | --- | --- | --- | --- | --- | --- | --- | --- | --- |
| Cr–Se | 2.523 | 1 | 0.0025 | 0.0028 | 0.0039 | 0.0054 | 0.0077 | 0.0101 | 62% |
| Cr–Se | 2.524 | 1 | 0.0025 | 0.0028 | 0.0039 | 0.0054 | 0.0077 | 0.0101 | 62% |
| Cr–Se | 2.537 | 1 | 0.0026 | 0.0029 | 0.0043 | 0.0059 | 0.0085 | 0.0111 | 60% |
| Cr–Se | 2.538 | 1 | 0.0026 | 0.0029 | 0.0042 | 0.0059 | 0.0084 | 0.0111 | 60% |
| Cr–Se | 2.552 | 1 | 0.0027 | 0.0031 | 0.0046 | 0.0064 | 0.0092 | 0.0122 | 63% |
| Cr–Se | 2.558 | 1 | 0.0028 | 0.0032 | 0.0048 | 0.0067 | 0.0097 | 0.0128 | 62% |
| Cr–Se | 2.574 | 2 | 0.0026 | 0.0030 | 0.0044 | 0.0061 | 0.0088 | 0.0116 | 54% |
| Cr–Se | 2.583 | 1 | 0.0027 | 0.0031 | 0.0046 | 0.0065 | 0.0093 | 0.0123 | 51% |
| Cr–Se | 2.584 | 1 | 0.0027 | 0.0031 | 0.0046 | 0.0065 | 0.0093 | 0.0123 | 51% |
| Cr–Se | 2.643 | 1 | 0.0029 | 0.0036 | 0.0055 | 0.0077 | 0.0112 | 0.0147 | 46% |
| Cr–Se | 2.653 | 1 | 0.0030 | 0.0037 | 0.0057 | 0.0081 | 0.0118 | 0.0155 | 42% |
| Yb–Cr | 3.493 | 1 | 0.0028 | 0.0042 | 0.0071 | 0.0103 | 0.0151 | 0.0200 | 32% |
| U–Cr | 3.521 | 1 | 0.0027 | 0.0039 | 0.0066 | 0.0095 | 0.0140 | 0.0186 | 32% |
| Se–Se | 3.142 | 1 | 0.0025 | 0.0032 | 0.0051 | 0.0072 | 0.0105 | 0.0138 | 51% |
| Yb–Se | 2.858 | 1 | 0.0021 | 0.0029 | 0.0048 | 0.0069 | 0.0101 | 0.0133 | 50% |
| Yb–Se | 2.859 | 1 | 0.0021 | 0.0029 | 0.0048 | 0.0068 | 0.0100 | 0.0133 | 50% |
| Yb–Se | 2.952 | 1 | 0.0024 | 0.0035 | 0.0060 | 0.0087 | 0.0129 | 0.0170 | 48% |
| Yb–Se | 2.953 | 1 | 0.0024 | 0.0036 | 0.0062 | 0.0090 | 0.0133 | 0.0177 | 38% |
| Yb–Se | 2.954 | 1 | 0.0024 | 0.0036 | 0.0063 | 0.0091 | 0.0134 | 0.0178 | 38% |
| Yb–Se | 2.972 | 1 | 0.0025 | 0.0040 | 0.0069 | 0.0100 | 0.0149 | 0.0197 | 38% |
| Yb–Se | 3.048 | 1 | 0.0030 | 0.0049 | 0.0088 | 0.0128 | 0.0191 | 0.0253 | 30% |
| Yb–Se | 3.052 | 1 | 0.0030 | 0.0050 | 0.0089 | 0.0130 | 0.0193 | 0.0256 | 29% |
| U–Se | 2.898 | 1 | 0.0019 | 0.0025 | 0.0041 | 0.0059 | 0.0087 | 0.0115 | 53% |
| U–Se | 2.899 | 1 | 0.0019 | 0.0025 | 0.0041 | 0.0059 | 0.0087 | 0.0115 | 53% |
| U–Se | 2.964 | 1 | 0.0021 | 0.0030 | 0.0051 | 0.0074 | 0.0109 | 0.0144 | 46% |
| U–Se | 2.966 | 1 | 0.0021 | 0.0030 | 0.0051 | 0.0074 | 0.0109 | 0.0145 | 46% |
| U–Se | 2.987 | 1 | 0.0020 | 0.0028 | 0.0047 | 0.0067 | 0.0099 | 0.0132 | 56% |
| U–Se | 2.992 | 1 | 0.0023 | 0.0035 | 0.0061 | 0.0088 | 0.0131 | 0.0173 | 41% |
| U–Se | 3.067 | 1 | 0.0024 | 0.0036 | 0.0062 | 0.0090 | 0.0133 | 0.0177 | 42% |
| U–Se | 3.069 | 1 | 0.0024 | 0.0036 | 0.0062 | 0.0091 | 0.0134 | 0.0178 | 42% |
| Yb–U | 3.454 | 1 | 0.0016 | 0.0026 | 0.0047 | 0.0069 | 0.0103 | 0.0136 | 46% |

Where a shell is narrow, a measurement sees its thermal σ² and the static variance of its lengths added together. By kind, and split at any gap of over 0.2 Å, these are:

| Pair | Contacts in the primitive cell | Mean length (Å) | Static variance (Å²) | Thermal σ² at 20 K (Å²) | At 300 K | Range of lengths (Å) | Range of σ² at 300 K |
| --- | --- | --- | --- | --- | --- | --- | --- |
| Cr–Se | 12 | 2.570 | 0.0016 | 0.0027 | 0.0064 | 2.523 to 2.653 | 0.0054 to 0.0081 |
| Yb–Cr | 1 | 3.493 | 0.0000 | 0.0028 | 0.0103 | 3.493 to 3.493 | 0.0103 to 0.0103 |
| U–Cr | 1 | 3.521 | 0.0000 | 0.0027 | 0.0095 | 3.521 to 3.521 | 0.0095 to 0.0095 |
| Se–Se | 1 | 3.142 | 0.0000 | 0.0025 | 0.0072 | 3.142 to 3.142 | 0.0072 to 0.0072 |
| Yb–Se | 8 | 2.956 | 0.0046 | 0.0025 | 0.0095 | 2.858 to 3.052 | 0.0068 to 0.0130 |
| U–Se | 8 | 2.980 | 0.0037 | 0.0021 | 0.0075 | 2.898 to 3.069 | 0.0059 to 0.0091 |
| Yb–U | 1 | 3.454 | 0.0000 | 0.0016 | 0.0069 | 3.454 to 3.454 | 0.0069 to 0.0069 |

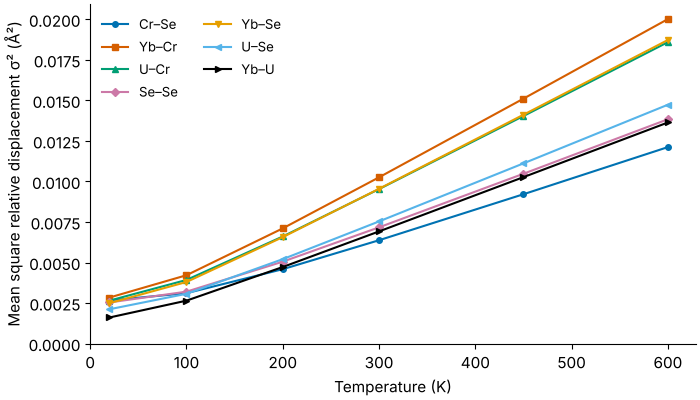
The mean σ² of each kind of near contact in S135. A stiff bond has a small value that rises slowly.

#### Pair distribution

Every pair within 13.5 Å adds a Gaussian of variance σ² at its distance. With ρᵢⱼ(r) the pairs of two elements per Å and per atom, each counted from both of its atoms, ρ the atoms per Å³ and w an element's weight, G(r) = Σ wᵢ·wⱼ·ρᵢⱼ(r)/(⟨w⟩²·r) − 4πr·ρ. Here ρ = 1/22.480. For X-rays w is taken as the atomic number, and for neutrons it is the natural element's scattering length in pymatgen's table. At 300 K, in 1/Å²:

| r (Å) | X-rays | neutrons |
| --- | --- | --- |
| 1.20 | −0.67 | −0.67 |
| 1.30 | −0.73 | −0.73 |
| 1.40 | −0.78 | −0.78 |
| 1.50 | −0.84 | −0.84 |
| 1.60 | −0.89 | −0.89 |
| 1.70 | −0.95 | −0.95 |
| 1.80 | −1.01 | −1.01 |
| 1.90 | −1.06 | −1.06 |
| 2.00 | −1.12 | −1.12 |
| 2.10 | −1.17 | −1.17 |
| 2.20 | −1.23 | −1.23 |
| 2.30 | −1.27 | −1.27 |
| 2.40 | −1.02 | −1.00 |
| 2.50 | 0.20 | 0.29 |
| 2.60 | 0.36 | 0.47 |
| 2.70 | −0.61 | −0.56 |
| 2.80 | 0.68 | 0.65 |
| 2.90 | 3.90 | 3.36 |
| 3.00 | 4.02 | 3.32 |
| 3.10 | 1.34 | 1.10 |
| 3.20 | −0.57 | −0.38 |
| 3.30 | −0.59 | −0.17 |
| 3.40 | 0.72 | 1.03 |
| 3.50 | 1.00 | 1.15 |
| 3.60 | −0.07 | 0.19 |
| 3.70 | 0.25 | 0.33 |
| 3.80 | 1.19 | 1.18 |
| 3.90 | 0.38 | 0.84 |
| 4.00 | −0.75 | −0.07 |
| 4.10 | −1.35 | −0.88 |
| 4.20 | −1.64 | −1.39 |
| 4.30 | −1.53 | −1.50 |
| 4.40 | −1.29 | −1.50 |
| 4.50 | −1.37 | −1.56 |
| 4.60 | −1.39 | −1.50 |
| 4.70 | −0.53 | −0.89 |
| 4.80 | 0.91 | 0.11 |
| 4.90 | 1.15 | 0.33 |
| 5.00 | 1.10 | 0.42 |
| 5.10 | 1.80 | 1.00 |
| 5.20 | 1.40 | 0.63 |
| 5.30 | 0.29 | 0.06 |
| 5.40 | −0.38 | −0.09 |
| 5.50 | −0.97 | −0.43 |
| 5.60 | −1.10 | −0.45 |
| 5.70 | −0.96 | −0.38 |
| 5.80 | −0.70 | −0.34 |
| 5.90 | −0.57 | −0.33 |
| 6.00 | −0.55 | −0.45 |
| 6.10 | 0.14 | −0.03 |
| 6.20 | 1.22 | 1.13 |
| 6.30 | 1.99 | 2.40 |
| 6.40 | 1.59 | 2.34 |
| 6.50 | 0.39 | 1.09 |
| 6.60 | −0.50 | 0.19 |
| 6.70 | −0.96 | −0.30 |
| 6.80 | −1.04 | −0.61 |
| 6.90 | −0.92 | −0.76 |
| 7.00 | −1.31 | −1.22 |
| 7.10 | −1.95 | −1.96 |
| 7.20 | −1.64 | −1.97 |
| 7.30 | 0.13 | −0.53 |
| 7.40 | 1.75 | 1.01 |
| 7.50 | 1.84 | 1.34 |
| 7.60 | 1.44 | 1.09 |
| 7.70 | 0.35 | 0.16 |
| 7.80 | −0.54 | −0.79 |
| 7.90 | −0.55 | −0.93 |
| 8.00 | −0.64 | −0.86 |

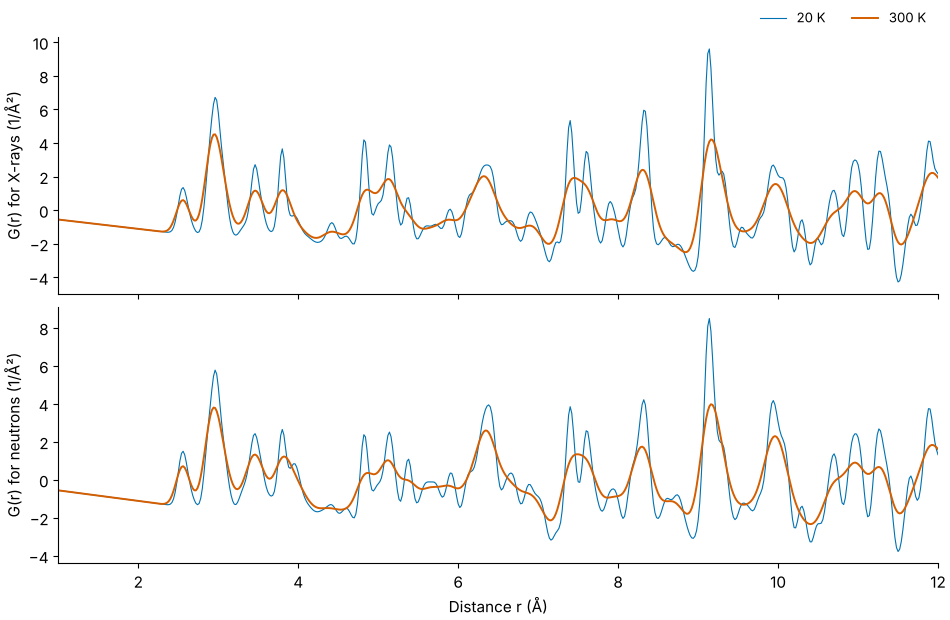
The reduced pair distribution function of S135 at 20 and 300 K, weighted for X-rays and for neutrons. The peaks' widths come from harmonic vibration alone, with no instrument's blur.

#### Kinetic energies and isotopes

An atom's kinetic energy K is half of its share of every mode's energy, and its mean force constant is its mass times its mean square angular frequency. K exceeds the classical 3kT/2 by an amount that, when hot, goes as the force constant over the mass, so among one element's sites the stiffest draws the heavy isotopes most. Modes too soft to count elsewhere are given their classical energy here. For a nominal isotope one unit heavier than the element's mean mass m, whether or not it has one, ln β = (K/kT − 3/2)/(m + 1), to first order in the mass. For the first site below at 300 K that is (41.800/25.852 − 1.5)/(52.00 + 1) = 2.21×10⁻³. Between two phases at equilibrium the difference of their 1000 ln β is the vibrational part of the fractionation, per thousand. In the heaviest elements the nucleus's size matters more.

| Element | Atoms | Nearest neighbour (Å) | K at 20 K (meV) | K at 300 K | K at 600 K | Force constant (N/m) | 1000 ln β at 300 K | At 600 K |
| --- | --- | --- | --- | --- | --- | --- | --- | --- |
| Cr | 1 | 2.523 | 18.191 | 41.800 | 79.088 | 127 | 2.21 | 0.56 |
| Cr | 1 | 2.537 | 18.316 | 41.830 | 79.103 | 128 | 2.23 | 0.56 |
| Se | 1 | 2.653 | 12.174 | 40.155 | 78.250 | 87 | 0.67 | 0.17 |
| Se | 1 | 2.643 | 12.656 | 40.236 | 78.290 | 92 | 0.71 | 0.18 |
| Se | 1 | 2.583 | 14.194 | 40.604 | 78.477 | 116 | 0.88 | 0.22 |
| Se | 1 | 2.574 | 14.414 | 40.663 | 78.507 | 119 | 0.91 | 0.23 |
| Se | 1 | 2.537 | 12.790 | 40.326 | 78.337 | 98 | 0.75 | 0.19 |
| Se | 1 | 2.523 | 13.278 | 40.458 | 78.404 | 107 | 0.81 | 0.21 |
| Yb | 1 | 2.858 | 8.490 | 39.460 | 77.898 | 94 | 0.15 | 0.04 |
| U | 1 | 2.898 | 8.129 | 39.426 | 77.882 | 123 | not calculated | not calculated |

### Limits

The motion is harmonic, so the peaks are symmetric. These values have no error bar of their own. As relaxed in the potential, S135 has only the symmetry P1 within the tolerance used, so tensors' entries that DFT's Cm forbids, and small differences between its equal sites, shouldn't be trusted. This potential isn't exactly invariant under rotation, so that need not be a real distortion. The potential has no spins, so magnetic order, its heat capacity and its coupling to the lattice are left out. No separate long-range electric term is added to the phonons, so the splitting of longitudinal from transverse optical modes is missing at Γ and rough near it. A shell ends at the widest gap in its distances that begins within 1.35 times the shortest. For loose contacts a small change of structure can move that end far, so their counts and means can't be compared between polymorphs. The Se–Se contacts stop at 3.142 Å, and the next is at 3.301 Å.

## Molecular dynamics of YbUCr2Se6, polymorph S135

Classical molecular dynamics in the open learned potential PET-OMat (pet-omat-s v1.0.0), which learned PBE and PBE+U, by velocity Verlet with stochastic rescaling of the velocities and of the cell, which sample the constant-temperature, constant-pressure ensemble. It asks whether the structure survives heat, where it melts, and how its atoms move. The nuclei are classical, which overstates the heat capacity and the expansion of light or stiffly bound atoms near room temperature, and understates their motion. The potential has no explicit electrons or spins. The runs last tens of picoseconds in small boxes, so surviving them shows that nothing happens quickly, and says nothing of slow decomposition. PET-OMat has no spin–orbit coupling, and no bar covers that. The atomic mass is taken as 238 for U, and the heat and damage of radioactive decay are left out.

### The box

Relaxed again in the learned potential PET-OMat, the cell has 10 atoms, with a = 3.798, b = 7.392 and c = 8.293 Å, α = 92.1°, β = 90.0° and γ = 104.9°. Its volume is 22.484 Å³ per atom, 0.5% less than in r²SCAN+rVV10. This is the smallest cell with its shortest edges, and all directions below refer to it.

| Atom | Element | x | y | z |
| --- | --- | --- | --- | --- |
| 1 | Cr | 0.1864 | 0.3725 | 0.6473 |
| 2 | Cr | 0.8043 | 0.6084 | 0.3594 |
| 3 | Se | 0.0403 | 0.0801 | 0.8355 |
| 4 | Se | 0.9522 | 0.9046 | 0.1777 |
| 5 | Se | 0.7373 | 0.4748 | 0.8428 |
| 6 | Se | 0.2501 | 0.5003 | 0.1686 |
| 7 | Se | 0.3532 | 0.7066 | 0.5472 |
| 8 | Se | 0.6381 | 0.2760 | 0.4618 |
| 9 | Yb | 0.6032 | 0.2069 | 0.1058 |
| 10 | U | 0.3873 | 0.7746 | 0.9052 |

It was repeated 4×2×2 times, which gives 160 atoms and a box 14.3 Å wide at its narrowest. The time step was 3 fs, set by the lightest atom.

### Heating until it flows

Three independent runs began at 100 K and were heated at 20 K/ps at zero pressure, with the cell free to change size and shape. The first run's table has every element. Each row is a mean over 2 ps. An element's order is the projection of its 20 strongest Bragg amplitudes on those of the crystal at rest, Re Σ F(hkl) F₀(hkl)* / Σ |F₀(hkl)|². Vibration lowers it gently, and melting takes it to 0. Its move is the mean squared shift, in Å², of its atoms' mean positions since two rows before. The order counts as lost from where its mean over the atoms stays under 0.25, which sliding layers or turning groups can bring about too. The box flows from where every element's move stays over 1.5 Å².

| T (K) | Enthalpy (meV/atom) | V (Å³/atom) | Cr order | Se order | Yb order | U order | Mean order | Cr move | Se move | Yb move | U move |
| --- | --- | --- | --- | --- | --- | --- | --- | --- | --- | --- | --- |
| 120 | 0.0 | 22.561 | 0.99 | 0.99 | 1.00 | 1.00 | 0.99 | 0.00 | 0.00 | 0.00 | 0.00 |
| 160 | 8.7 | 22.540 | 0.99 | 0.98 | 0.99 | 1.00 | 0.99 | 0.00 | 0.00 | 0.00 | 0.00 |
| 199 | 18.4 | 22.656 | 0.99 | 0.98 | 0.99 | 0.99 | 0.99 | 0.00 | 0.00 | 0.00 | 0.00 |
| 239 | 32.2 | 22.701 | 0.99 | 0.98 | 0.99 | 0.99 | 0.98 | 0.00 | 0.00 | 0.00 | 0.00 |
| 279 | 40.3 | 22.692 | 0.99 | 0.97 | 0.99 | 0.99 | 0.98 | 0.00 | 0.00 | 0.00 | 0.00 |
| 319 | 52.8 | 22.732 | 0.98 | 0.97 | 0.99 | 0.99 | 0.98 | 0.00 | 0.00 | 0.00 | 0.00 |
| 358 | 64.6 | 22.849 | 0.98 | 0.96 | 0.99 | 0.99 | 0.97 | 0.00 | 0.00 | 0.00 | 0.00 |
| 398 | 70.8 | 22.817 | 0.98 | 0.97 | 0.99 | 0.99 | 0.97 | 0.00 | 0.00 | 0.00 | 0.00 |
| 438 | 80.0 | 22.990 | 0.98 | 0.96 | 0.98 | 0.99 | 0.97 | 0.00 | 0.00 | 0.00 | 0.00 |
| 478 | 87.9 | 22.799 | 0.98 | 0.96 | 0.98 | 0.99 | 0.97 | 0.00 | 0.00 | 0.00 | 0.00 |
| 518 | 106.1 | 23.014 | 0.97 | 0.95 | 0.98 | 0.98 | 0.96 | 0.00 | 0.00 | 0.00 | 0.00 |
| 557 | 124.7 | 22.883 | 0.96 | 0.94 | 0.98 | 0.98 | 0.95 | 0.00 | 0.00 | 0.00 | 0.00 |
| 597 | 123.7 | 22.966 | 0.97 | 0.94 | 0.98 | 0.98 | 0.95 | 0.00 | 0.00 | 0.00 | 0.00 |
| 637 | 147.4 | 22.962 | 0.96 | 0.93 | 0.97 | 0.98 | 0.94 | 0.00 | 0.00 | 0.00 | 0.00 |
| 677 | 144.0 | 23.080 | 0.96 | 0.93 | 0.97 | 0.98 | 0.94 | 0.00 | 0.00 | 0.00 | 0.00 |
| 716 | 158.1 | 23.217 | 0.96 | 0.93 | 0.97 | 0.98 | 0.94 | 0.00 | 0.00 | 0.00 | 0.00 |
| 756 | 174.6 | 23.430 | 0.95 | 0.92 | 0.97 | 0.97 | 0.94 | 0.00 | 0.00 | 0.00 | 0.00 |
| 796 | 190.2 | 23.373 | 0.95 | 0.91 | 0.96 | 0.97 | 0.93 | 0.00 | 0.00 | 0.00 | 0.00 |
| 836 | 199.1 | 23.327 | 0.95 | 0.90 | 0.97 | 0.97 | 0.93 | 0.00 | 0.00 | 0.00 | 0.00 |
| 876 | 207.2 | 23.240 | 0.95 | 0.91 | 0.96 | 0.97 | 0.93 | 0.00 | 0.00 | 0.00 | 0.00 |
| 915 | 218.8 | 23.394 | 0.94 | 0.90 | 0.96 | 0.96 | 0.92 | 0.00 | 0.00 | 0.01 | 0.00 |
| 955 | 240.7 | 23.381 | 0.93 | 0.88 | 0.96 | 0.96 | 0.91 | 0.00 | 0.00 | 0.00 | 0.00 |
| 995 | 238.7 | 23.447 | 0.95 | 0.89 | 0.95 | 0.97 | 0.91 | 0.00 | 0.00 | 0.01 | 0.00 |
| 1035 | 260.0 | 23.425 | 0.93 | 0.88 | 0.96 | 0.96 | 0.91 | 0.00 | 0.00 | 0.00 | 0.00 |
| 1074 | 265.3 | 23.480 | 0.93 | 0.87 | 0.94 | 0.96 | 0.90 | 0.00 | 0.00 | 0.01 | 0.00 |
| 1114 | 274.9 | 23.550 | 0.92 | 0.87 | 0.95 | 0.96 | 0.89 | 0.00 | 0.00 | 0.00 | 0.00 |
| 1154 | 290.3 | 23.499 | 0.91 | 0.86 | 0.95 | 0.96 | 0.89 | 0.00 | 0.01 | 0.01 | 0.00 |
| 1194 | 318.8 | 23.934 | 0.90 | 0.85 | 0.93 | 0.96 | 0.88 | 0.01 | 0.01 | 0.01 | 0.00 |
| 1234 | 329.6 | 23.774 | 0.89 | 0.84 | 0.93 | 0.94 | 0.87 | 0.01 | 0.01 | 0.01 | 0.01 |
| 1273 | 341.9 | 23.933 | 0.88 | 0.83 | 0.94 | 0.95 | 0.87 | 0.01 | 0.01 | 0.02 | 0.01 |
| 1313 | 345.2 | 23.987 | 0.89 | 0.83 | 0.93 | 0.95 | 0.87 | 0.01 | 0.01 | 0.01 | 0.01 |
| 1353 | 329.2 | 23.861 | 0.91 | 0.85 | 0.93 | 0.94 | 0.88 | 0.01 | 0.01 | 0.01 | 0.01 |
| 1393 | 375.3 | 24.230 | 0.88 | 0.82 | 0.91 | 0.92 | 0.85 | 0.01 | 0.01 | 0.02 | 0.01 |
| 1433 | 391.3 | 24.225 | 0.87 | 0.80 | 0.91 | 0.93 | 0.84 | 0.01 | 0.01 | 0.02 | 0.01 |
| 1472 | 399.5 | 24.270 | 0.86 | 0.79 | 0.91 | 0.93 | 0.83 | 0.08 | 0.02 | 0.04 | 0.03 |
| 1512 | 423.6 | 24.531 | 0.79 | 0.76 | 0.88 | 0.92 | 0.79 | 0.34 | 0.03 | 0.03 | 0.03 |
| 1552 | 414.4 | 24.205 | 0.79 | 0.77 | 0.89 | 0.94 | 0.81 | 0.29 | 0.02 | 0.02 | 0.02 |
| 1592 | 425.2 | 24.254 | 0.80 | 0.78 | 0.89 | 0.93 | 0.81 | 0.09 | 0.03 | 0.05 | 0.02 |
| 1631 | 469.6 | 24.843 | 0.77 | 0.72 | 0.85 | 0.89 | 0.76 | 0.05 | 0.03 | 0.05 | 0.06 |
| 1671 | 521.5 | 25.384 | 0.66 | 0.64 | 0.84 | 0.86 | 0.69 | 0.70 | 0.10 | 0.15 | 0.07 |
| 1711 | 555.8 | 26.093 | 0.53 | 0.53 | 0.70 | 0.82 | 0.58 | 1.16 | 0.19 | 0.26 | 0.21 |
| 1751 | 608.2 | 26.752 | 0.34 | 0.31 | 0.46 | 0.60 | 0.36 | 2.61 | 0.92 | 2.88 | 1.22 |
| 1791 | 645.8 | 27.079 | 0.10 | 0.09 | 0.26 | 0.32 | 0.13 | 5.45 | 3.21 | 6.45 | 3.26 |
| 1830 | 688.0 | 27.936 | 0.05 | 0.04 | 0.18 | 0.17 | 0.07 | 6.73 | 4.41 | 3.53 | 4.35 |
| 1870 | 686.9 | 28.323 | 0.00 | 0.00 | 0.12 | 0.10 | 0.02 | 11.62 | 6.92 | 8.08 | 5.05 |
| 1910 | 662.4 | 28.134 | 0.00 | 0.00 | 0.04 | 0.09 | 0.01 | 8.75 | 7.27 | 8.16 | 5.95 |
| 1950 | 724.9 | 29.631 | -0.01 | 0.02 | 0.04 | 0.02 | 0.01 | 9.79 | 7.34 | 6.91 | 5.62 |
| 1989 | 784.3 | 30.143 | 0.00 | 0.00 | -0.02 | 0.01 | 0.00 | 12.33 | 8.86 | 9.28 | 4.27 |

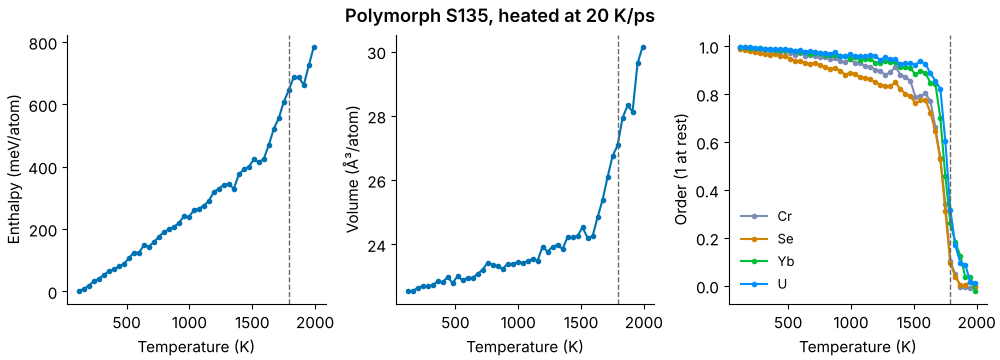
The enthalpy (from the first point), volume and each element's order as polymorph S135 is heated at 20 K/ps in the learned potential PET-OMat. The dashed line, at 1791 K, is where the order's mean over the atoms falls under 0.25 for good.

Heated at 20 K/ps, the crystal lost its order at about 1791 K and flowed from there. A perfect crystal with no surface superheats at this rate, so it would melt below where it flowed.

Another run, with the order's mean over the atoms, and the least move among the elements:

| T (K) | Enthalpy (meV/atom) | V (Å³/atom) | Mean order | Move |
| --- | --- | --- | --- | --- |
| 120 | 0.0 | 22.617 | 0.99 | 0.00 |
| 160 | 9.6 | 22.590 | 0.99 | 0.00 |
| 199 | 18.6 | 22.632 | 0.99 | 0.00 |
| 239 | 28.9 | 22.688 | 0.98 | 0.00 |
| 279 | 40.3 | 22.689 | 0.98 | 0.00 |
| 319 | 46.7 | 22.721 | 0.98 | 0.00 |
| 358 | 65.9 | 22.740 | 0.97 | 0.00 |
| 398 | 72.5 | 22.832 | 0.97 | 0.00 |
| 438 | 82.9 | 22.821 | 0.97 | 0.00 |
| 478 | 95.9 | 22.903 | 0.96 | 0.00 |
| 518 | 103.4 | 22.905 | 0.96 | 0.00 |
| 557 | 114.4 | 22.860 | 0.95 | 0.00 |
| 597 | 127.7 | 22.881 | 0.95 | 0.00 |
| 637 | 130.3 | 23.090 | 0.96 | 0.00 |
| 677 | 151.4 | 23.179 | 0.94 | 0.00 |
| 716 | 165.9 | 23.165 | 0.94 | 0.00 |
| 756 | 166.9 | 23.245 | 0.94 | 0.00 |
| 796 | 181.1 | 23.341 | 0.94 | 0.00 |
| 836 | 183.2 | 23.209 | 0.94 | 0.00 |
| 876 | 208.2 | 23.240 | 0.92 | 0.00 |
| 915 | 208.4 | 23.199 | 0.93 | 0.00 |
| 955 | 238.5 | 23.598 | 0.91 | 0.00 |
| 995 | 248.8 | 23.556 | 0.91 | 0.00 |
| 1035 | 260.8 | 23.513 | 0.91 | 0.00 |
| 1074 | 268.4 | 23.541 | 0.91 | 0.00 |
| 1114 | 291.6 | 23.818 | 0.89 | 0.00 |
| 1154 | 292.3 | 23.651 | 0.89 | 0.00 |
| 1194 | 305.3 | 23.698 | 0.89 | 0.00 |
| 1234 | 305.5 | 23.785 | 0.89 | 0.00 |
| 1273 | 324.6 | 23.818 | 0.88 | 0.00 |
| 1313 | 354.6 | 23.993 | 0.86 | 0.00 |
| 1353 | 348.0 | 23.951 | 0.86 | 0.00 |
| 1393 | 393.3 | 24.518 | 0.83 | 0.01 |
| 1433 | 383.6 | 23.920 | 0.84 | 0.01 |
| 1472 | 398.5 | 24.219 | 0.83 | 0.01 |
| 1512 | 424.6 | 24.497 | 0.80 | 0.02 |
| 1552 | 463.0 | 24.610 | 0.79 | 0.02 |
| 1592 | 475.0 | 25.130 | 0.76 | 0.02 |
| 1631 | 472.6 | 24.840 | 0.77 | 0.03 |
| 1671 | 493.1 | 24.639 | 0.75 | 0.04 |
| 1711 | 555.9 | 25.923 | 0.56 | 0.28 |
| 1751 | 615.0 | 27.356 | 0.23 | 1.38 |
| 1791 | 662.9 | 28.672 | 0.09 | 2.84 |
| 1830 | 699.8 | 29.219 | 0.04 | 2.83 |
| 1870 | 716.1 | 29.581 | 0.00 | 3.99 |
| 1910 | 750.3 | 29.976 | 0.03 | 4.29 |
| 1950 | 739.2 | 29.866 | 0.02 | 5.83 |

Another run, with the order's mean over the atoms, and the least move among the elements:

| T (K) | Enthalpy (meV/atom) | V (Å³/atom) | Mean order | Move |
| --- | --- | --- | --- | --- |
| 120 | 0.0 | 22.585 | 0.99 | 0.00 |
| 160 | 10.5 | 22.636 | 0.99 | 0.00 |
| 199 | 21.9 | 22.655 | 0.98 | 0.00 |
| 239 | 28.8 | 22.604 | 0.98 | 0.00 |
| 279 | 41.3 | 22.748 | 0.98 | 0.00 |
| 319 | 54.9 | 22.781 | 0.97 | 0.00 |
| 358 | 60.2 | 22.757 | 0.97 | 0.00 |
| 398 | 70.9 | 22.802 | 0.97 | 0.00 |
| 438 | 90.6 | 22.929 | 0.96 | 0.00 |
| 478 | 95.2 | 22.890 | 0.96 | 0.00 |
| 518 | 106.6 | 22.893 | 0.96 | 0.00 |
| 557 | 115.5 | 22.933 | 0.95 | 0.00 |
| 597 | 120.4 | 22.908 | 0.95 | 0.00 |
| 637 | 133.2 | 22.899 | 0.95 | 0.00 |
| 677 | 147.7 | 23.162 | 0.95 | 0.00 |
| 716 | 154.5 | 22.997 | 0.94 | 0.00 |
| 756 | 169.0 | 23.195 | 0.93 | 0.00 |
| 796 | 198.8 | 23.291 | 0.93 | 0.00 |
| 836 | 197.5 | 23.318 | 0.93 | 0.00 |
| 876 | 210.8 | 23.497 | 0.92 | 0.00 |
| 915 | 221.9 | 23.531 | 0.92 | 0.00 |
| 955 | 236.3 | 23.465 | 0.91 | 0.00 |
| 995 | 241.9 | 23.541 | 0.91 | 0.00 |
| 1035 | 249.8 | 23.439 | 0.91 | 0.00 |
| 1074 | 271.3 | 23.672 | 0.89 | 0.00 |
| 1114 | 280.3 | 23.726 | 0.89 | 0.00 |
| 1154 | 300.5 | 23.706 | 0.88 | 0.00 |
| 1194 | 298.9 | 23.696 | 0.89 | 0.00 |
| 1234 | 323.6 | 23.983 | 0.88 | 0.00 |
| 1273 | 327.5 | 23.997 | 0.87 | 0.01 |
| 1313 | 331.7 | 23.900 | 0.88 | 0.01 |
| 1353 | 366.4 | 24.002 | 0.86 | 0.01 |
| 1393 | 383.8 | 24.107 | 0.84 | 0.01 |
| 1433 | 356.9 | 24.047 | 0.86 | 0.01 |
| 1472 | 394.6 | 24.348 | 0.83 | 0.01 |
| 1512 | 428.5 | 24.731 | 0.80 | 0.01 |
| 1552 | 435.9 | 24.705 | 0.81 | 0.02 |
| 1592 | 473.6 | 24.957 | 0.79 | 0.03 |
| 1631 | 444.4 | 24.528 | 0.79 | 0.03 |
| 1671 | 460.8 | 24.366 | 0.79 | 0.03 |
| 1711 | 511.2 | 25.389 | 0.68 | 0.06 |
| 1751 | 551.1 | 25.809 | 0.64 | 0.11 |
| 1791 | 586.5 | 25.892 | 0.59 | 0.15 |
| 1830 | 617.3 | 26.758 | 0.33 | 1.07 |
| 1870 | 644.8 | 28.262 | 0.10 | 2.75 |
| 1910 | 689.1 | 29.436 | 0.05 | 2.86 |
| 1950 | 729.6 | 29.728 | 0.03 | 1.45 |
| 1989 | 774.1 | 30.211 | 0.02 | 6.19 |
| 2029 | 772.1 | 30.891 | 0.00 | 12.38 |
| 2069 | 759.2 | 30.416 | 0.01 | 8.71 |
| 2109 | 768.2 | 29.612 | 0.01 | 6.09 |
| 2149 | 789.9 | 29.780 | 0.02 | 7.30 |

Read in the same way, the runs give:

| Run | Order lost (K) | Flows (K) |
| --- | --- | --- |
| 1 | 1791 | 1791 |
| 2 | 1751 | 1791 |
| 3 | 1870 | 1989 |

Over 3 independent heating runs the order was lost at 1804 ± 35 K. That error is the runs' scatter, and leaves out the potential's own. It is the standard error of the mean, or half the step between rows if that is larger.

### The crystal beside its own melt

A second copy of the box was melted, and cooled to 1270 K. That melt and the crystal were each followed there for 4 ps at zero pressure. The enthalpy is from the crystal at rest. Errors are from five blocks, and are doubled, since blocks so short are correlated.

|  | Enthalpy (meV/atom) | V (Å³/atom) |
| --- | --- | --- |
| Crystal | 357.4 ± 14.8 | 23.814 ± 0.207 |
| Melt | 512.7 ± 13.6 | 27.782 ± 0.158 |

So the heat of melting at that temperature is 512.7 − 357.4 = 155 ± 20 meV per atom, and the volume changes by 27.782/23.814 − 1 = 17%. A melt that is thick at that temperature may not have had time to settle, which those errors leave out.

A surface takes away the barrier to melting, so such a melt was stacked on a slab of the crystal 30.0 Å thick, cut across the a axis where that leaves the least dipole. That gave 480 atoms, 48.9 Å long, with two interfaces of 256 Å². Copies settled for 2 ps at each temperature and then ran for 20 ps at zero pressure. Melting takes up heat and freezing gives it out, so the enthalpy shows which side grows. The table has it in meV per atom, from the mean of each run's first three values.

| Time (ps) | 1020 K | 1150 K | 1280 K | 1410 K | 1540 K | 1670 K |
| --- | --- | --- | --- | --- | --- | --- |
| 0.5 | 3.8 | -8.7 | 4.1 | 2.6 | -12.7 | -3.0 |
| 1.5 | -2.8 | -0.2 | -1.7 | 1.3 | -0.9 | -0.4 |
| 2.5 | -1.0 | 8.9 | -2.3 | -3.9 | 13.5 | 3.4 |
| 3.5 | -7.7 | 7.6 | -3.0 | -1.3 | 26.8 | 12.0 |
| 4.5 | -9.6 | -2.4 | -8.0 | -2.2 | 30.4 | 23.7 |
| 5.5 | 2.1 | 7.8 | -5.1 | 4.3 | 24.5 | 13.1 |
| 6.5 | 3.5 | 10.2 | -5.0 | 2.7 | 35.7 | 18.2 |
| 7.5 | -13.6 | 4.1 | -1.9 | 5.3 | 12.9 | 37.0 |
| 8.5 | -9.2 | 23.2 | -2.7 | 16.9 | 23.4 | 43.6 |
| 9.5 | -4.9 | 16.1 | 4.5 | 34.1 | 37.3 | 53.3 |
| 10.5 | -6.4 | 3.2 | 1.2 | 36.3 | 43.2 | 42.9 |
| 11.5 | -15.4 | -6.2 | -4.0 | 36.6 | 38.0 | 65.4 |
| 12.5 | -6.5 | -11.7 | 11.0 | 43.7 | 26.9 | 71.6 |
| 13.5 | -9.1 | -4.0 | 15.5 | 36.1 | 31.0 | 66.8 |
| 14.5 | -13.5 | 2.0 | 3.2 | 24.5 | 57.9 | 67.8 |
| 15.5 | -16.9 | 2.0 | 7.1 | 38.1 | 35.0 | 51.2 |
| 16.5 | -20.8 | 0.0 | -3.7 | 52.0 | 50.0 | 47.6 |
| 17.5 | -15.1 | -8.2 | 10.1 | 44.5 | 36.3 | 42.1 |
| 18.5 | -9.0 | -13.8 | 4.3 | 39.5 | 37.2 | 35.8 |
| 19.5 | -13.4 | -15.2 | 14.0 | 52.9 | 28.1 | 41.3 |

The mean of the last three values, over the heat of melting of 155 meV per atom, is the run's rise, which is about the share of the box that melted between those times. It misses what melted sooner, so it can be small in a hot run whose slab has gone. Its error is from the scatter between successive values, taken 1.6 times since they are correlated. The table also gives the share of each element's atoms in the slab that ended within 1.5 Å of where they began, and the share of the melt's atoms within 0.7 Å of the crystal's lattice, carried on beyond its faces, at the start and at the end. A run melts if its rise is over 6% and over twice its error. If instead no element kept 30% of its places, its slab counts as gone, by melting while it settled, provided that a colder run melted. Otherwise it has only left its places, as sliding would do too. It grows if half the melt ends on the lattice, or if the enthalpy fell by 6% and the share on the lattice rose by 10 points, since a cold melt also gives out heat by relaxing.

| T (K) | Rise (%) | Cr kept (%) | Se kept (%) | Yb kept (%) | U kept (%) | Melt on the lattice (%) | Verdict |
| --- | --- | --- | --- | --- | --- | --- | --- |
| 1020 | -8 ± 4 | 91 | 99 | 97 | 97 | 6 to 9 | steady |
| 1150 | -8 ± 5 | 84 | 94 | 94 | 94 | 6 to 12 | steady |
| 1280 | 6 ± 4 | 67 | 78 | 72 | 72 | 6 to 4 | steady |
| 1410 | 29 ± 5 | 62 | 65 | 59 | 53 | 3 to 1 | melts |
| 1540 | 22 ± 8 | 6 | 17 | 19 | 16 | 6 to 1 | melts |
| 1670 | 26 ± 6 | 3 | 4 | 9 | 3 | 2 to 0 | melts |

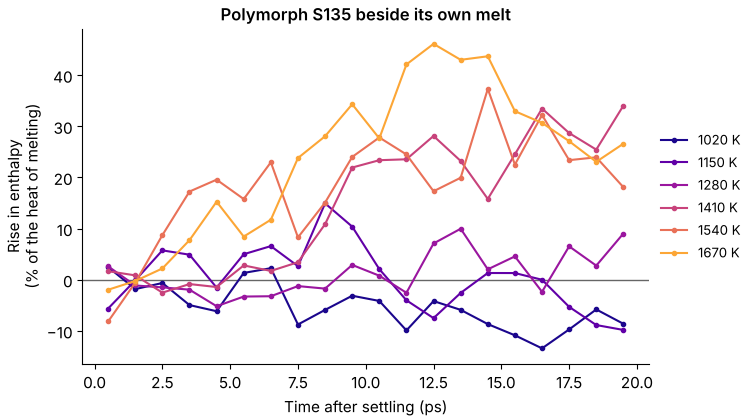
The enthalpy of a box of polymorph S135 and its melt against time, at 6 temperatures, from each run's start and as a share of the heat of melting. A rising line is melting, and a falling one is growth or a relaxing melt. A level line is a slab that neither melts nor grows, or one that has already gone.

Beside its own melt it melted from 1410 K, and at 1280 K did not clearly melt in 20 ps. It was never seen to grow, so the melting point may be well below 1410 K, and below runs in which the slab stood. A complex crystal grows far more slowly than it melts, and a slab this thin can melt a little below the bulk. This is melting to a liquid of the same composition, and a real sample may first split into other compounds, which takes longer than any of these runs.

### Runs at fixed temperatures

Independent runs began from the crystal at rest. Each settled for 5 ps and was measured for 10 ps at zero pressure, and then ran for 10 ps in its mean cell with a weak thermostat, so that the vibrations are undisturbed. The temperatures were chosen from the runs above. The enthalpy is measured from the crystal at rest, and errors are from five blocks, taken 1.5 times since blocks so short are correlated.

| T set (K) | T found (K) | Enthalpy (meV/atom) | V (Å³/atom) | a (Å) | b (Å) | c (Å) | α (°) | β (°) | γ (°) |
| --- | --- | --- | --- | --- | --- | --- | --- | --- | --- |
| 300 | 298 | 78.4 ± 0.6 | 22.731 ± 0.026 | 3.815 ± 0.007 | 7.411 ± 0.017 | 8.325 ± 0.017 | 92.18 ± 0.19 | 89.86 ± 0.13 | 104.86 ± 0.15 |
| 525 | 516 | 136.9 ± 3.4 | 22.891 ± 0.025 | 3.823 ± 0.012 | 7.429 ± 0.008 | 8.342 ± 0.021 | 91.75 ± 0.16 | 90.09 ± 0.19 | 104.84 ± 0.14 |
| 750 | 759 | 205.5 ± 3.3 | 23.171 ± 0.046 | 3.850 ± 0.004 | 7.423 ± 0.031 | 8.409 ± 0.019 | 91.77 ± 0.20 | 90.01 ± 0.12 | 105.23 ± 0.28 |
| 950 | 975 | 269.5 ± 3.5 | 23.508 ± 0.078 | 3.850 ± 0.010 | 7.458 ± 0.023 | 8.490 ± 0.034 | 91.69 ± 0.33 | 90.15 ± 0.23 | 105.20 ± 0.09 |
| 1175 | 1171 | 327.9 ± 5.9 | 23.736 ± 0.094 | 3.877 ± 0.011 | 7.522 ± 0.014 | 8.438 ± 0.030 | 91.66 ± 0.37 | 90.04 ± 0.33 | 105.17 ± 0.26 |

A run that is still changing shows a drift. These are successive tenths of each measured stretch, as the enthalpy in meV per atom and V in Å³ per atom.

| Tenth | 300 K | 525 K | 750 K | 950 K | 1175 K |
| --- | --- | --- | --- | --- | --- |
| 1 | 74.9, 22.652 | 139.4, 22.881 | 217.7, 23.142 | 284.1, 23.435 | 323.0, 23.673 |
| 2 | 79.7, 22.717 | 132.0, 22.863 | 209.6, 23.158 | 272.1, 23.535 | 328.0, 23.700 |
| 3 | 78.6, 22.750 | 124.8, 22.847 | 203.4, 23.121 | 260.4, 23.299 | 316.9, 23.398 |
| 4 | 78.6, 22.677 | 137.1, 22.924 | 208.1, 23.278 | 274.3, 23.341 | 321.5, 23.704 |
| 5 | 79.8, 22.770 | 143.1, 23.007 | 203.4, 23.259 | 269.5, 23.577 | 314.8, 23.800 |
| 6 | 79.7, 22.797 | 143.9, 22.725 | 207.5, 23.177 | 274.7, 23.454 | 324.7, 23.804 |
| 7 | 77.5, 22.760 | 144.7, 22.798 | 197.5, 23.019 | 266.2, 23.592 | 341.8, 23.924 |
| 8 | 77.4, 22.723 | 139.0, 22.971 | 207.8, 23.101 | 263.2, 23.618 | 333.3, 23.943 |
| 9 | 81.4, 22.714 | 131.4, 22.859 | 194.0, 23.133 | 266.1, 23.639 | 326.8, 23.716 |
| 10 | 76.8, 22.753 | 135.3, 23.041 | 205.3, 23.280 | 265.0, 23.594 | 344.7, 23.749 |

Straight lines were put through the runs at 300, 525, 750, 950 and 1175 K. They take the two coldest runs, and further ones for as long as the framework stands, no element diffuses and the relaxed frame stays within 3 meV per atom of the coldest's (below). A line's slope is Σ (T − T̄) y / Σ (T − T̄)², where T is the temperature found and Σ (T − T̄)² = 486815 K². With y = ln V, the volume's expansion is 24.952/486815 = 51 ± 4 × 10⁻⁶/K. The same for a, b and c gives 18 ± 4, 15 ± 5 and 20 ± 6 × 10⁻⁶/K. With y the enthalpy in meV, the heat capacity is 139374/486815 = 0.2863 meV/K per atom, or 3.32 ± 0.07 k. The errors are from the blocks' errors, or from the points' scatter about the line where that is larger. These are means over that range with classical nuclei, and a classical harmonic crystal has exactly 3 k.

### Whether it survives

The last frame of each run was relaxed at 0 K, cell and all. A crystal that only vibrated returns to its starting energy, one that gathered defects ends above it, and an end below it is a lower structure or distortion that this box can hold. The framework counts as standing if the order's mean over the atoms is over 0.2 and some element's is over 0.3.

| T (K) | Cr order | Se order | Yb order | U order | Mean order | Relaxed energy (meV/atom) | Relaxed V (Å³/atom) | Atoms off their sites |
| --- | --- | --- | --- | --- | --- | --- | --- | --- |
| 300 | 0.98 | 0.97 | 0.99 | 0.99 | 0.97 | 0.0 | 22.484 | 0 |
| 525 | 0.97 | 0.95 | 0.98 | 0.98 | 0.96 | 0.0 | 22.484 | 0 |
| 750 | 0.96 | 0.92 | 0.97 | 0.97 | 0.93 | 0.0 | 22.483 | 0 |
| 950 | 0.94 | 0.89 | 0.95 | 0.96 | 0.91 | 0.0 | 22.484 | 0 |
| 1175 | 0.92 | 0.85 | 0.95 | 0.95 | 0.88 | 0.0 | 22.484 | 0 |

The framework stood for 25 ps at 300, 525, 750, 950 and 1175 K. Relaxed at 0 K, the last frame from 300, 525, 750, 950 and 1175 K returned to the starting structure. No element's own diffusion was resolved while the framework stood.

### Thermal motion

The atoms' paths were followed over the last 20 ps of each run.

The mean squared displacement of Cr, in Å²:

| Time (ps) | 300 K | 525 K | 750 K | 950 K | 1175 K |
| --- | --- | --- | --- | --- | --- |
| 0.05 | 0.028 | 0.050 | 0.073 | 0.093 | 0.116 |
| 0.10 | 0.045 | 0.086 | 0.133 | 0.178 | 0.233 |
| 0.15 | 0.039 | 0.079 | 0.124 | 0.173 | 0.240 |
| 0.20 | 0.054 | 0.103 | 0.150 | 0.204 | 0.272 |
| 0.31 | 0.033 | 0.066 | 0.112 | 0.175 | 0.255 |
| 0.51 | 0.042 | 0.080 | 0.117 | 0.168 | 0.236 |
| 0.82 | 0.038 | 0.075 | 0.111 | 0.155 | 0.215 |
| 1.27 | 0.038 | 0.077 | 0.121 | 0.169 | 0.240 |
| 1.99 | 0.035 | 0.073 | 0.116 | 0.166 | 0.230 |
| 3.01 | 0.037 | 0.075 | 0.114 | 0.165 | 0.239 |
| 3.98 | 0.041 | 0.067 | 0.119 | 0.169 | 0.238 |
| 5.00 | 0.037 | 0.073 | 0.117 | 0.162 | 0.232 |
| 6.02 | 0.040 | 0.074 | 0.121 | 0.166 | 0.225 |
| 6.99 | 0.036 | 0.073 | 0.116 | 0.165 | 0.231 |
| 8.01 | 0.039 | 0.070 | 0.113 | 0.163 | 0.229 |

The mean squared displacement of Se, in Å²:

| Time (ps) | 300 K | 525 K | 750 K | 950 K | 1175 K |
| --- | --- | --- | --- | --- | --- |
| 0.05 | 0.021 | 0.036 | 0.055 | 0.069 | 0.085 |
| 0.10 | 0.052 | 0.090 | 0.141 | 0.181 | 0.227 |
| 0.15 | 0.057 | 0.104 | 0.166 | 0.224 | 0.287 |
| 0.20 | 0.048 | 0.091 | 0.148 | 0.210 | 0.274 |
| 0.31 | 0.046 | 0.080 | 0.132 | 0.191 | 0.249 |
| 0.51 | 0.043 | 0.081 | 0.129 | 0.182 | 0.245 |
| 0.82 | 0.042 | 0.074 | 0.115 | 0.164 | 0.217 |
| 1.27 | 0.041 | 0.078 | 0.123 | 0.176 | 0.236 |
| 1.99 | 0.041 | 0.075 | 0.123 | 0.175 | 0.230 |
| 3.01 | 0.043 | 0.080 | 0.123 | 0.179 | 0.236 |
| 3.98 | 0.042 | 0.071 | 0.127 | 0.181 | 0.230 |
| 5.00 | 0.040 | 0.079 | 0.128 | 0.174 | 0.219 |
| 6.02 | 0.042 | 0.073 | 0.130 | 0.178 | 0.233 |
| 6.99 | 0.040 | 0.076 | 0.122 | 0.174 | 0.233 |
| 8.01 | 0.043 | 0.071 | 0.121 | 0.172 | 0.230 |

The mean squared displacement of Yb, in Å²:

| Time (ps) | 300 K | 525 K | 750 K | 950 K | 1175 K |
| --- | --- | --- | --- | --- | --- |
| 0.05 | 0.011 | 0.020 | 0.027 | 0.037 | 0.042 |
| 0.10 | 0.035 | 0.064 | 0.089 | 0.125 | 0.138 |
| 0.15 | 0.058 | 0.107 | 0.151 | 0.218 | 0.242 |
| 0.20 | 0.070 | 0.131 | 0.191 | 0.285 | 0.318 |
| 0.31 | 0.062 | 0.118 | 0.196 | 0.317 | 0.364 |
| 0.51 | 0.036 | 0.072 | 0.120 | 0.221 | 0.267 |
| 0.82 | 0.050 | 0.097 | 0.143 | 0.209 | 0.239 |
| 1.27 | 0.041 | 0.086 | 0.129 | 0.210 | 0.255 |
| 1.99 | 0.042 | 0.087 | 0.142 | 0.211 | 0.243 |
| 3.01 | 0.044 | 0.095 | 0.131 | 0.230 | 0.262 |
| 3.98 | 0.046 | 0.077 | 0.133 | 0.226 | 0.251 |
| 5.00 | 0.044 | 0.089 | 0.140 | 0.213 | 0.243 |
| 6.02 | 0.045 | 0.081 | 0.141 | 0.217 | 0.277 |
| 6.99 | 0.040 | 0.086 | 0.125 | 0.213 | 0.262 |
| 8.01 | 0.047 | 0.075 | 0.129 | 0.205 | 0.263 |

The mean squared displacement of U, in Å²:

| Time (ps) | 300 K | 525 K | 750 K | 950 K | 1175 K |
| --- | --- | --- | --- | --- | --- |
| 0.05 | 0.008 | 0.013 | 0.019 | 0.027 | 0.031 |
| 0.10 | 0.027 | 0.044 | 0.063 | 0.089 | 0.106 |
| 0.15 | 0.046 | 0.076 | 0.110 | 0.158 | 0.190 |
| 0.20 | 0.058 | 0.098 | 0.143 | 0.213 | 0.260 |
| 0.31 | 0.061 | 0.103 | 0.157 | 0.249 | 0.322 |
| 0.51 | 0.028 | 0.057 | 0.091 | 0.155 | 0.231 |
| 0.82 | 0.044 | 0.070 | 0.103 | 0.157 | 0.193 |
| 1.27 | 0.035 | 0.064 | 0.097 | 0.154 | 0.215 |
| 1.99 | 0.038 | 0.067 | 0.102 | 0.153 | 0.195 |
| 3.01 | 0.045 | 0.082 | 0.100 | 0.157 | 0.210 |
| 3.98 | 0.040 | 0.059 | 0.100 | 0.154 | 0.214 |
| 5.00 | 0.041 | 0.077 | 0.116 | 0.162 | 0.201 |
| 6.02 | 0.040 | 0.063 | 0.110 | 0.161 | 0.204 |
| 6.99 | 0.036 | 0.070 | 0.105 | 0.156 | 0.218 |
| 8.01 | 0.038 | 0.063 | 0.106 | 0.155 | 0.214 |

The column U has the variance of an atom's position along one direction, for the atoms that kept to one site, with their mean position over each picosecond within 1 Å of it, and B = 8π²U is the thermal factor that diffraction would measure. Their errors are from the scatter among copies of one site, and from how far the run was off its temperature, and are doubled, since the copies don't move independently. The counts and the furthest move compare an atom's mean position in the last picosecond with that in the first, so they leave out vibration and fast turning. D is a sixth of the slope of the mean squared displacement, between a tenth and four tenths of the run. It is resolved if it's over three times its error, from resampling the atoms, and ten atoms went beyond 2 Å, or if it's over twice its error and five went beyond 6 Å. The element then diffuses if two went beyond 6 Å, and otherwise D is an upper limit. Short of that, it changes place if any atom went beyond 2 Å, and strays if over a quarter of its atoms didn't keep to one site. Otherwise it vibrates, off its site if half its atoms ended over 0.5 Å from any.

| T (K) | Element | Atoms | Kept one site | Median from a site (Å) | U (Å²) | B (Å²) | Over 2 Å | Over 6 Å | Furthest (Å) | D (cm²/s) | Verdict |
| --- | --- | --- | --- | --- | --- | --- | --- | --- | --- | --- | --- |
| 300 | Cr | 32 | 32 | 0.02 | 0.0064 ± 0.0002 | 0.50 ± 0.01 | 0 | 0 | 0.0 | not resolved | vibrates |
| 300 | Se | 96 | 96 | 0.02 | 0.0069 ± 0.0001 | 0.55 ± 0.01 | 0 | 0 | 0.0 | not resolved | vibrates |
| 300 | Yb | 16 | 16 | 0.02 | 0.0074 ± 0.0004 | 0.58 ± 0.03 | 0 | 0 | 0.0 | not resolved | vibrates |
| 300 | U | 16 | 16 | 0.02 | 0.0064 ± 0.0003 | 0.51 ± 0.03 | 0 | 0 | 0.1 | not resolved | vibrates |
| 525 | Cr | 32 | 32 | 0.02 | 0.0124 ± 0.0006 | 0.98 ± 0.04 | 0 | 0 | 0.1 | not resolved | vibrates |
| 525 | Se | 96 | 96 | 0.03 | 0.0126 ± 0.0005 | 0.99 ± 0.04 | 0 | 0 | 0.1 | not resolved | vibrates |
| 525 | Yb | 16 | 16 | 0.04 | 0.0141 ± 0.0009 | 1.11 ± 0.07 | 0 | 0 | 0.1 | not resolved | vibrates |
| 525 | U | 16 | 16 | 0.03 | 0.0112 ± 0.0008 | 0.88 ± 0.07 | 0 | 0 | 0.1 | not resolved | vibrates |
| 750 | Cr | 32 | 32 | 0.04 | 0.0194 ± 0.0008 | 1.53 ± 0.06 | 0 | 0 | 0.1 | not resolved | vibrates |
| 750 | Se | 96 | 96 | 0.04 | 0.0206 ± 0.0006 | 1.63 ± 0.05 | 0 | 0 | 0.2 | not resolved | vibrates |
| 750 | Yb | 16 | 16 | 0.05 | 0.0227 ± 0.0012 | 1.79 ± 0.09 | 0 | 0 | 0.1 | not resolved | vibrates |
| 750 | U | 16 | 16 | 0.04 | 0.0171 ± 0.0009 | 1.35 ± 0.07 | 0 | 0 | 0.2 | not resolved | vibrates |
| 950 | Cr | 32 | 32 | 0.05 | 0.0274 ± 0.0016 | 2.17 ± 0.13 | 0 | 0 | 0.1 | not resolved | vibrates |
| 950 | Se | 96 | 96 | 0.05 | 0.0292 ± 0.0016 | 2.30 ± 0.13 | 0 | 0 | 0.3 | not resolved | vibrates |
| 950 | Yb | 16 | 16 | 0.06 | 0.0363 ± 0.0026 | 2.87 ± 0.21 | 0 | 0 | 0.2 | not resolved | vibrates |
| 950 | U | 16 | 16 | 0.05 | 0.0269 ± 0.0018 | 2.13 ± 0.14 | 0 | 0 | 0.1 | not resolved | vibrates |
| 1175 | Cr | 32 | 32 | 0.05 | 0.0381 ± 0.0010 | 3.01 ± 0.08 | 0 | 0 | 0.1 | not resolved | vibrates |
| 1175 | Se | 96 | 96 | 0.06 | 0.0385 ± 0.0007 | 3.04 ± 0.06 | 0 | 0 | 0.2 | not resolved | vibrates |
| 1175 | Yb | 16 | 16 | 0.07 | 0.0431 ± 0.0026 | 3.40 ± 0.21 | 0 | 0 | 0.2 | not resolved | vibrates |
| 1175 | U | 16 | 16 | 0.07 | 0.0357 ± 0.0021 | 2.82 ± 0.17 | 0 | 0 | 0.2 | not resolved | vibrates |

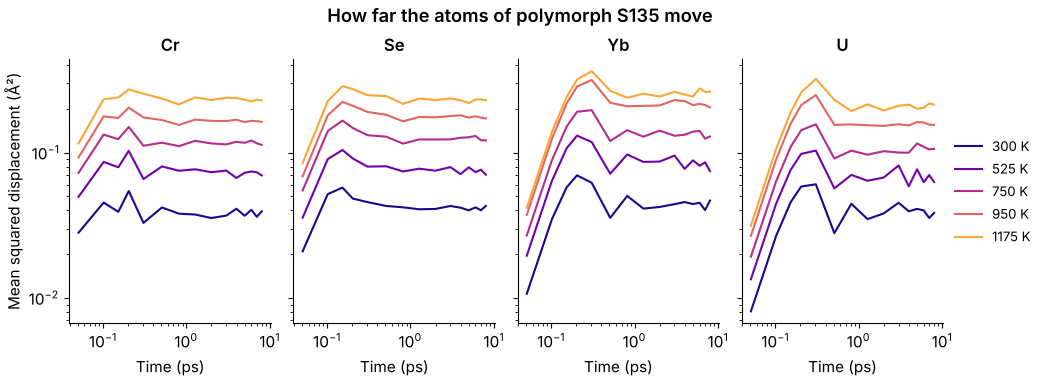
Each element's mean squared displacement against time in polymorph S135, with no defects put in. A level line is bounded motion, such as vibration or a group's turning, and one that keeps rising is hopping, diffusion or the sliding of layers or chains.

### Radial distributions

g(r) is the density of one element's atoms at a distance r from another's, over their mean density. It was gathered in the mean cell in steps of 0.05 Å, and is printed in steps of 0.1 Å from the first that isn't empty.

At 300 K:

| r (Å) | Cr–Cr | Cr–Se | Cr–Yb | Cr–U | Se–Se | Se–Yb | Se–U | Yb–Yb | Yb–U | U–U |
| --- | --- | --- | --- | --- | --- | --- | --- | --- | --- | --- |
| 2.25 | 0 | 0.01 | 0 | 0 | 0 | 0 | 0 | 0 | 0 | 0 |
| 2.35 | 0 | 0.32 | 0 | 0 | 0 | 0 | 0 | 0 | 0 | 0 |
| 2.45 | 0 | 5.01 | 0 | 0 | 0 | 0 | 0 | 0 | 0 | 0 |
| 2.55 | 0 | 11.41 | 0 | 0 | 0 | 0 | 0 | 0 | 0 | 0 |
| 2.65 | 0 | 7.69 | 0 | 0 | 0 | 0.17 | 0.01 | 0 | 0 | 0 |
| 2.75 | 0 | 2.26 | 0 | 0 | 0 | 1.83 | 0.82 | 0 | 0 | 0 |
| 2.85 | 0 | 0.43 | 0 | 0 | 0 | 6.73 | 5.42 | 0 | 0 | 0 |
| 2.95 | 0 | 0.04 | 0 | 0 | 0.02 | 8.64 | 9.56 | 0 | 0 | 0 |
| 3.05 | 0 | 0 | 0 | 0 | 0.23 | 6.44 | 7.35 | 0 | 0 | 0 |
| 3.15 | 0 | 0 | 0 | 0 | 0.67 | 2.49 | 3.00 | 0 | 0 | 0 |
| 3.25 | 0.17 | 0 | 0.23 | 0.02 | 1.25 | 0.82 | 0.76 | 0 | 0.30 | 0 |
| 3.35 | 1.18 | 0 | 1.28 | 0.60 | 2.31 | 0.18 | 0.10 | 0 | 3.17 | 0 |
| 3.45 | 4.20 | 0 | 2.45 | 2.05 | 3.05 | 0.06 | 0.03 | 0 | 7.01 | 0 |
| 3.55 | 5.79 | 0 | 2.46 | 2.64 | 2.70 | 0.02 | 0 | 0.14 | 3.97 | 0.42 |
| 3.65 | 3.86 | 0 | 0.80 | 1.50 | 2.10 | 0.01 | 0 | 3.10 | 0.55 | 2.76 |
| 3.75 | 5.00 | 0 | 0.19 | 0.40 | 2.52 | 0 | 0 | 7.58 | 0.10 | 7.71 |
| 3.85 | 4.59 | 0.02 | 0 | 0.02 | 2.93 | 0 | 0 | 9.72 | 0 | 9.09 |
| 3.95 | 1.88 | 0.14 | 0 | 0 | 2.59 | 0 | 0 | 3.55 | 0 | 4.21 |
| 4.05 | 0.28 | 0.51 | 0 | 0.01 | 1.92 | 0 | 0 | 0.78 | 0 | 0.66 |
| 4.15 | 0.01 | 0.71 | 0.05 | 0.04 | 1.19 | 0 | 0 | 0 | 0 | 0 |
| 4.25 | 0 | 0.58 | 0.53 | 0.81 | 0.66 | 0 | 0 | 0 | 0 | 0 |
| 4.35 | 0 | 0.75 | 1.88 | 2.47 | 0.39 | 0 | 0 | 0 | 0 | 0 |
| 4.45 | 0 | 1.19 | 3.34 | 3.01 | 0.19 | 0.01 | 0.01 | 0 | 0 | 0 |
| 4.55 | 0 | 1.80 | 2.25 | 2.04 | 0.04 | 0.06 | 0.04 | 0 | 0.20 | 0 |
| 4.65 | 0 | 1.87 | 0.84 | 0.67 | 0.01 | 0.46 | 0.44 | 0 | 1.10 | 0 |
| 4.75 | 0 | 1.08 | 0.44 | 0.24 | 0.07 | 1.37 | 1.30 | 0 | 4.18 | 0 |
| 4.85 | 0 | 0.46 | 1.33 | 0.81 | 0.22 | 1.99 | 1.91 | 0 | 5.67 | 0 |
| 4.95 | 0 | 0.45 | 2.68 | 2.16 | 0.40 | 1.65 | 1.92 | 0 | 4.50 | 0 |
| 5.05 | 0 | 0.77 | 4.39 | 4.31 | 0.83 | 1.22 | 1.37 | 0 | 4.31 | 0 |
| 5.15 | 0 | 0.94 | 5.44 | 5.58 | 0.98 | 1.04 | 0.88 | 0 | 4.70 | 0 |
| 5.25 | 0 | 0.78 | 3.99 | 4.82 | 0.79 | 1.19 | 1.05 | 0 | 3.20 | 0 |
| 5.35 | 0 | 0.51 | 2.03 | 2.26 | 0.92 | 1.35 | 1.27 | 0 | 1.03 | 0 |
| 5.45 | 0 | 0.78 | 0.45 | 0.35 | 1.25 | 0.93 | 1.03 | 0 | 0.17 | 0 |
| 5.55 | 0.03 | 1.42 | 0.04 | 0.07 | 1.30 | 0.45 | 0.49 | 0 | 0.01 | 0 |
| 5.65 | 0.15 | 1.80 | 0.01 | 0 | 1.31 | 0.34 | 0.39 | 0 | 0 | 0 |
| 5.75 | 0.53 | 1.88 | 0 | 0 | 1.21 | 0.53 | 0.70 | 0 | 0 | 0 |
| 5.85 | 0.71 | 2.25 | 0 | 0 | 0.83 | 0.74 | 0.86 | 0 | 0 | 0 |
| 5.95 | 0.67 | 2.56 | 0 | 0 | 0.55 | 1.04 | 0.88 | 0 | 0 | 0 |

At 525 K:

| r (Å) | Cr–Cr | Cr–Se | Cr–Yb | Cr–U | Se–Se | Se–Yb | Se–U | Yb–Yb | Yb–U | U–U |
| --- | --- | --- | --- | --- | --- | --- | --- | --- | --- | --- |
| 2.25 | 0 | 0.02 | 0 | 0 | 0 | 0 | 0 | 0 | 0 | 0 |
| 2.35 | 0 | 1.03 | 0 | 0 | 0 | 0 | 0 | 0 | 0 | 0 |
| 2.45 | 0 | 5.44 | 0 | 0 | 0 | 0 | 0 | 0 | 0 | 0 |
| 2.55 | 0 | 9.30 | 0 | 0 | 0 | 0.02 | 0 | 0 | 0 | 0 |
| 2.65 | 0 | 7.00 | 0 | 0 | 0 | 0.63 | 0.12 | 0 | 0 | 0 |
| 2.75 | 0 | 3.18 | 0 | 0 | 0 | 2.79 | 1.51 | 0 | 0 | 0 |
| 2.85 | 0 | 0.85 | 0 | 0 | 0.01 | 6.13 | 5.05 | 0 | 0 | 0 |
| 2.95 | 0 | 0.25 | 0 | 0 | 0.06 | 7.02 | 7.96 | 0 | 0 | 0 |
| 3.05 | 0.02 | 0.09 | 0 | 0 | 0.31 | 5.61 | 7.20 | 0 | 0 | 0 |
| 3.15 | 0.16 | 0.01 | 0.05 | 0.02 | 0.65 | 2.98 | 3.48 | 0 | 0.14 | 0 |
| 3.25 | 0.67 | 0 | 0.28 | 0.09 | 1.31 | 1.41 | 1.32 | 0 | 0.81 | 0 |
| 3.35 | 2.19 | 0 | 1.15 | 0.73 | 2.22 | 0.54 | 0.31 | 0 | 2.64 | 0 |
| 3.45 | 4.15 | 0 | 2.01 | 1.70 | 2.71 | 0.22 | 0.11 | 0.31 | 4.69 | 0 |
| 3.55 | 3.92 | 0 | 2.03 | 2.20 | 2.60 | 0.05 | 0.02 | 1.08 | 3.88 | 0.86 |
| 3.65 | 4.39 | 0 | 1.27 | 1.80 | 2.46 | 0.01 | 0.01 | 3.42 | 2.33 | 3.34 |
| 3.75 | 4.37 | 0.02 | 0.42 | 0.52 | 2.56 | 0.02 | 0 | 6.66 | 0.42 | 6.02 |
| 3.85 | 3.92 | 0.09 | 0.15 | 0.14 | 2.64 | 0.01 | 0 | 5.83 | 0.06 | 8.29 |
| 3.95 | 2.24 | 0.27 | 0.01 | 0.04 | 2.57 | 0 | 0 | 5.27 | 0 | 4.74 |
| 4.05 | 0.91 | 0.41 | 0.04 | 0.08 | 1.89 | 0 | 0 | 1.68 | 0 | 1.34 |
| 4.15 | 0.20 | 0.59 | 0.35 | 0.25 | 1.19 | 0 | 0 | 0.53 | 0 | 0.32 |
| 4.25 | 0.03 | 0.64 | 1.03 | 1.18 | 0.85 | 0 | 0 | 0.10 | 0 | 0 |
| 4.35 | 0.02 | 0.84 | 1.70 | 1.97 | 0.46 | 0.01 | 0.02 | 0.05 | 0.02 | 0 |
| 4.45 | 0 | 1.18 | 1.99 | 2.28 | 0.24 | 0.07 | 0.02 | 0 | 0.21 | 0 |
| 4.55 | 0 | 1.60 | 1.96 | 1.77 | 0.08 | 0.26 | 0.19 | 0 | 0.81 | 0 |
| 4.65 | 0 | 1.50 | 1.32 | 1.24 | 0.05 | 0.62 | 0.50 | 0 | 1.87 | 0 |
| 4.75 | 0 | 1.17 | 1.22 | 0.61 | 0.07 | 1.18 | 1.14 | 0 | 3.25 | 0 |
| 4.85 | 0 | 0.74 | 1.62 | 1.15 | 0.21 | 1.47 | 1.72 | 0 | 4.55 | 0 |
| 4.95 | 0 | 0.60 | 2.71 | 2.51 | 0.46 | 1.63 | 1.65 | 0 | 4.44 | 0 |
| 5.05 | 0 | 0.72 | 4.05 | 3.69 | 0.69 | 1.34 | 1.49 | 0 | 4.05 | 0 |
| 5.15 | 0 | 0.78 | 4.28 | 4.78 | 0.91 | 1.11 | 1.18 | 0 | 3.95 | 0 |
| 5.25 | 0 | 0.73 | 3.46 | 4.11 | 0.92 | 1.15 | 1.04 | 0 | 3.40 | 0 |
| 5.35 | 0 | 0.71 | 2.52 | 2.58 | 0.92 | 1.06 | 1.02 | 0 | 1.72 | 0 |
| 5.45 | 0.01 | 0.93 | 1.05 | 1.12 | 1.14 | 1.00 | 0.92 | 0 | 0.62 | 0 |
| 5.55 | 0.07 | 1.39 | 0.39 | 0.33 | 1.22 | 0.65 | 0.71 | 0 | 0.24 | 0 |
| 5.65 | 0.17 | 1.69 | 0.06 | 0.05 | 1.28 | 0.45 | 0.53 | 0 | 0.01 | 0 |
| 5.75 | 0.38 | 1.88 | 0.03 | 0.01 | 1.17 | 0.51 | 0.56 | 0 | 0.01 | 0 |
| 5.85 | 0.61 | 2.11 | 0 | 0.01 | 0.85 | 0.76 | 0.79 | 0 | 0 | 0 |
| 5.95 | 0.59 | 2.16 | 0 | 0 | 0.59 | 1.26 | 1.05 | 0 | 0 | 0 |

At 750 K:

| r (Å) | Cr–Cr | Cr–Se | Cr–Yb | Cr–U | Se–Se | Se–Yb | Se–U | Yb–Yb | Yb–U | U–U |
| --- | --- | --- | --- | --- | --- | --- | --- | --- | --- | --- |
| 2.25 | 0 | 0.19 | 0 | 0 | 0 | 0 | 0 | 0 | 0 | 0 |
| 2.35 | 0 | 1.60 | 0 | 0 | 0 | 0 | 0 | 0 | 0 | 0 |
| 2.45 | 0 | 5.70 | 0 | 0 | 0 | 0.01 | 0 | 0 | 0 | 0 |
| 2.55 | 0 | 7.42 | 0 | 0 | 0 | 0.15 | 0.04 | 0 | 0 | 0 |
| 2.65 | 0 | 6.21 | 0 | 0 | 0 | 1.18 | 0.35 | 0 | 0 | 0 |
| 2.75 | 0 | 3.76 | 0 | 0 | 0 | 3.60 | 2.49 | 0 | 0 | 0 |
| 2.85 | 0 | 1.54 | 0 | 0 | 0.02 | 5.55 | 5.11 | 0 | 0 | 0 |
| 2.95 | 0.03 | 0.55 | 0 | 0 | 0.09 | 5.66 | 6.71 | 0 | 0 | 0 |
| 3.05 | 0.10 | 0.21 | 0.07 | 0 | 0.35 | 4.48 | 5.77 | 0 | 0 | 0 |
| 3.15 | 0.32 | 0.07 | 0.12 | 0.05 | 0.72 | 3.07 | 3.57 | 0 | 0.18 | 0 |
| 3.25 | 0.70 | 0.01 | 0.52 | 0.24 | 1.35 | 1.96 | 1.92 | 0 | 0.74 | 0 |
| 3.35 | 1.89 | 0 | 1.05 | 0.72 | 2.05 | 0.97 | 0.90 | 0 | 2.78 | 0.16 |
| 3.45 | 3.18 | 0 | 1.66 | 1.86 | 2.45 | 0.47 | 0.30 | 0.69 | 4.26 | 0.23 |
| 3.55 | 4.06 | 0 | 1.81 | 1.56 | 2.49 | 0.18 | 0.07 | 1.17 | 3.59 | 1.16 |
| 3.65 | 4.32 | 0.02 | 1.11 | 1.30 | 2.56 | 0.12 | 0.02 | 2.41 | 1.84 | 3.11 |
| 3.75 | 3.86 | 0.04 | 0.62 | 0.90 | 2.55 | 0.08 | 0.01 | 5.31 | 1.18 | 5.24 |
| 3.85 | 4.20 | 0.15 | 0.27 | 0.39 | 2.56 | 0.04 | 0.01 | 6.15 | 0.41 | 6.22 |
| 3.95 | 2.66 | 0.25 | 0.27 | 0.22 | 2.38 | 0.01 | 0 | 4.68 | 0.03 | 4.73 |
| 4.05 | 1.22 | 0.32 | 0.24 | 0.13 | 1.89 | 0 | 0 | 2.71 | 0 | 2.64 |
| 4.15 | 0.47 | 0.54 | 0.33 | 0.37 | 1.43 | 0 | 0 | 1.18 | 0 | 1.02 |
| 4.25 | 0.13 | 0.57 | 0.71 | 0.80 | 0.94 | 0 | 0 | 0.51 | 0.08 | 0.36 |
| 4.35 | 0.04 | 0.82 | 1.43 | 1.35 | 0.59 | 0.05 | 0.02 | 0.05 | 0.07 | 0.05 |
| 4.45 | 0 | 1.05 | 1.80 | 2.30 | 0.31 | 0.12 | 0.05 | 0 | 0.37 | 0 |
| 4.55 | 0 | 1.42 | 1.82 | 1.88 | 0.14 | 0.28 | 0.21 | 0 | 0.86 | 0 |
| 4.65 | 0 | 1.48 | 1.35 | 1.44 | 0.10 | 0.61 | 0.51 | 0 | 2.43 | 0 |
| 4.75 | 0 | 1.30 | 1.65 | 1.30 | 0.11 | 0.99 | 1.00 | 0 | 2.77 | 0 |
| 4.85 | 0 | 1.03 | 2.02 | 1.24 | 0.21 | 1.37 | 1.49 | 0 | 4.00 | 0 |
| 4.95 | 0 | 0.82 | 2.52 | 2.43 | 0.45 | 1.56 | 1.57 | 0 | 3.93 | 0 |
| 5.05 | 0 | 0.71 | 3.52 | 3.53 | 0.65 | 1.46 | 1.57 | 0 | 4.16 | 0 |
| 5.15 | 0.01 | 0.73 | 4.03 | 4.14 | 0.82 | 1.24 | 1.23 | 0 | 3.65 | 0 |
| 5.25 | 0 | 0.74 | 3.52 | 3.67 | 0.89 | 1.17 | 1.17 | 0 | 3.11 | 0 |
| 5.35 | 0.03 | 0.77 | 2.42 | 2.61 | 0.96 | 0.91 | 0.96 | 0 | 2.16 | 0 |
| 5.45 | 0.09 | 0.94 | 1.35 | 1.71 | 1.08 | 0.88 | 0.94 | 0 | 0.98 | 0 |
| 5.55 | 0.14 | 1.19 | 0.69 | 0.59 | 1.15 | 0.68 | 0.72 | 0 | 0.52 | 0 |
| 5.65 | 0.30 | 1.44 | 0.35 | 0.22 | 1.21 | 0.63 | 0.61 | 0 | 0.23 | 0 |
| 5.75 | 0.45 | 1.67 | 0.03 | 0.10 | 1.08 | 0.53 | 0.67 | 0 | 0.03 | 0 |
| 5.85 | 0.51 | 1.92 | 0.01 | 0.02 | 0.92 | 0.87 | 0.79 | 0 | 0 | 0 |
| 5.95 | 0.44 | 2.02 | 0 | 0 | 0.71 | 1.17 | 1.12 | 0 | 0 | 0 |

At 950 K:

| r (Å) | Cr–Cr | Cr–Se | Cr–Yb | Cr–U | Se–Se | Se–Yb | Se–U | Yb–Yb | Yb–U | U–U |
| --- | --- | --- | --- | --- | --- | --- | --- | --- | --- | --- |
| 2.15 | 0 | 0.01 | 0 | 0 | 0 | 0 | 0 | 0 | 0 | 0 |
| 2.25 | 0 | 0.33 | 0 | 0 | 0 | 0 | 0 | 0 | 0 | 0 |
| 2.35 | 0 | 1.89 | 0 | 0 | 0 | 0 | 0 | 0 | 0 | 0 |
| 2.45 | 0 | 5.36 | 0 | 0 | 0 | 0.01 | 0 | 0 | 0 | 0 |
| 2.55 | 0 | 6.90 | 0 | 0 | 0 | 0.28 | 0.09 | 0 | 0 | 0 |
| 2.65 | 0 | 5.78 | 0 | 0 | 0 | 1.74 | 0.77 | 0 | 0 | 0 |
| 2.75 | 0 | 3.67 | 0 | 0 | 0 | 3.28 | 2.56 | 0 | 0 | 0 |
| 2.85 | 0 | 1.97 | 0.03 | 0 | 0.04 | 4.99 | 5.04 | 0 | 0 | 0 |
| 2.95 | 0.03 | 0.89 | 0.03 | 0.03 | 0.12 | 5.06 | 5.92 | 0 | 0 | 0 |
| 3.05 | 0.17 | 0.34 | 0.13 | 0.02 | 0.33 | 4.71 | 4.93 | 0 | 0.05 | 0 |
| 3.15 | 0.47 | 0.14 | 0.37 | 0.19 | 0.67 | 2.88 | 3.79 | 0 | 0.14 | 0 |
| 3.25 | 0.91 | 0.09 | 0.53 | 0.22 | 1.14 | 1.79 | 2.19 | 0.09 | 0.97 | 0.09 |
| 3.35 | 2.06 | 0.03 | 0.96 | 0.93 | 1.94 | 1.11 | 1.11 | 0.33 | 2.41 | 0.50 |
| 3.45 | 3.06 | 0.02 | 1.23 | 1.33 | 2.46 | 0.67 | 0.62 | 0.63 | 2.87 | 1.01 |
| 3.55 | 4.03 | 0.01 | 1.35 | 1.69 | 2.59 | 0.48 | 0.22 | 1.92 | 3.41 | 1.41 |
| 3.65 | 4.00 | 0.02 | 1.02 | 1.04 | 2.75 | 0.26 | 0.11 | 3.08 | 2.53 | 2.87 |
| 3.75 | 4.19 | 0.06 | 0.84 | 1.00 | 2.48 | 0.17 | 0.04 | 4.32 | 1.70 | 4.51 |
| 3.85 | 3.55 | 0.10 | 0.49 | 0.47 | 2.52 | 0.06 | 0.01 | 4.73 | 0.60 | 5.18 |
| 3.95 | 2.39 | 0.21 | 0.42 | 0.41 | 2.27 | 0.04 | 0.01 | 4.02 | 0.15 | 4.09 |
| 4.05 | 1.44 | 0.35 | 0.45 | 0.23 | 1.75 | 0.02 | 0.01 | 3.43 | 0.11 | 2.92 |
| 4.15 | 0.84 | 0.52 | 0.42 | 0.55 | 1.46 | 0.04 | 0.02 | 1.84 | 0.08 | 1.85 |
| 4.25 | 0.27 | 0.64 | 0.67 | 0.72 | 1.05 | 0.04 | 0.03 | 0.42 | 0.03 | 0.57 |
| 4.35 | 0.12 | 0.84 | 1.05 | 1.12 | 0.67 | 0.09 | 0.06 | 0.25 | 0.32 | 0.25 |
| 4.45 | 0.01 | 1.13 | 1.33 | 1.74 | 0.44 | 0.16 | 0.13 | 0.14 | 0.75 | 0 |
| 4.55 | 0 | 1.24 | 1.39 | 1.63 | 0.22 | 0.40 | 0.27 | 0 | 1.17 | 0.05 |
| 4.65 | 0 | 1.33 | 1.75 | 1.39 | 0.16 | 0.58 | 0.59 | 0 | 2.07 | 0 |
| 4.75 | 0 | 1.20 | 2.07 | 1.66 | 0.14 | 0.88 | 0.85 | 0 | 2.53 | 0 |
| 4.85 | 0 | 1.05 | 2.19 | 1.66 | 0.23 | 1.21 | 1.20 | 0 | 3.90 | 0 |
| 4.95 | 0 | 0.87 | 2.82 | 2.52 | 0.42 | 1.36 | 1.44 | 0 | 3.21 | 0 |
| 5.05 | 0 | 0.81 | 2.98 | 2.95 | 0.56 | 1.29 | 1.31 | 0 | 3.74 | 0 |
| 5.15 | 0 | 0.71 | 3.29 | 3.14 | 0.79 | 1.26 | 1.27 | 0 | 3.63 | 0 |
| 5.25 | 0.02 | 0.77 | 3.15 | 3.73 | 0.87 | 1.09 | 1.24 | 0 | 2.90 | 0 |
| 5.35 | 0.03 | 0.91 | 2.63 | 2.90 | 0.97 | 1.01 | 0.97 | 0 | 2.27 | 0 |
| 5.45 | 0.05 | 0.99 | 1.79 | 1.83 | 1.04 | 0.84 | 0.92 | 0 | 1.61 | 0 |
| 5.55 | 0.12 | 1.13 | 0.97 | 1.17 | 1.10 | 0.79 | 0.86 | 0 | 0.76 | 0 |
| 5.65 | 0.24 | 1.40 | 0.53 | 0.57 | 1.13 | 0.72 | 0.75 | 0 | 0.28 | 0 |
| 5.75 | 0.38 | 1.59 | 0.30 | 0.18 | 1.01 | 0.79 | 0.80 | 0 | 0.24 | 0 |
| 5.85 | 0.41 | 1.84 | 0.13 | 0.12 | 0.90 | 0.92 | 0.88 | 0 | 0.08 | 0 |
| 5.95 | 0.50 | 1.86 | 0.05 | 0.03 | 0.80 | 1.34 | 1.14 | 0 | 0.04 | 0 |

At 1175 K:

| r (Å) | Cr–Cr | Cr–Se | Cr–Yb | Cr–U | Se–Se | Se–Yb | Se–U | Yb–Yb | Yb–U | U–U |
| --- | --- | --- | --- | --- | --- | --- | --- | --- | --- | --- |
| 2.15 | 0 | 0.04 | 0 | 0 | 0 | 0 | 0 | 0 | 0 | 0 |
| 2.25 | 0 | 0.60 | 0 | 0 | 0 | 0 | 0 | 0 | 0 | 0 |
| 2.35 | 0 | 2.44 | 0 | 0 | 0 | 0 | 0 | 0 | 0 | 0 |
| 2.45 | 0 | 4.60 | 0 | 0 | 0 | 0.08 | 0 | 0 | 0 | 0 |
| 2.55 | 0 | 6.27 | 0 | 0 | 0 | 0.53 | 0.16 | 0 | 0 | 0 |
| 2.65 | 0 | 5.32 | 0 | 0 | 0 | 1.84 | 0.87 | 0 | 0 | 0 |
| 2.75 | 0.06 | 3.75 | 0 | 0 | 0.01 | 3.43 | 2.91 | 0 | 0 | 0 |
| 2.85 | 0.09 | 2.23 | 0 | 0 | 0.02 | 4.59 | 4.75 | 0 | 0 | 0 |
| 2.95 | 0.22 | 0.98 | 0.05 | 0.03 | 0.17 | 5.12 | 5.59 | 0 | 0.05 | 0 |
| 3.05 | 0.53 | 0.58 | 0.08 | 0.03 | 0.32 | 4.05 | 4.62 | 0 | 0.05 | 0 |
| 3.15 | 0.93 | 0.28 | 0.31 | 0.07 | 0.79 | 2.94 | 3.69 | 0 | 0.09 | 0 |
| 3.25 | 1.07 | 0.18 | 0.47 | 0.24 | 1.34 | 1.85 | 2.14 | 0 | 0.62 | 0.09 |
| 3.35 | 2.04 | 0.04 | 0.99 | 0.88 | 1.84 | 1.43 | 1.35 | 0.08 | 2.01 | 0.08 |
| 3.45 | 3.15 | 0.06 | 1.51 | 1.05 | 2.28 | 0.74 | 0.65 | 0.55 | 3.44 | 0.55 |
| 3.55 | 3.35 | 0.06 | 1.42 | 1.52 | 2.48 | 0.48 | 0.38 | 2.11 | 3.04 | 1.79 |
| 3.65 | 3.70 | 0.05 | 1.10 | 1.29 | 2.58 | 0.31 | 0.22 | 3.32 | 2.83 | 2.61 |
| 3.75 | 3.23 | 0.08 | 0.72 | 0.88 | 2.56 | 0.12 | 0.12 | 3.68 | 1.48 | 4.56 |
| 3.85 | 3.17 | 0.20 | 0.49 | 0.67 | 2.33 | 0.09 | 0.03 | 4.08 | 0.77 | 5.61 |
| 3.95 | 2.64 | 0.26 | 0.35 | 0.48 | 2.20 | 0.07 | 0.03 | 4.12 | 0.37 | 3.28 |
| 4.05 | 1.82 | 0.37 | 0.32 | 0.40 | 1.71 | 0.04 | 0 | 3.00 | 0.20 | 2.65 |
| 4.15 | 0.82 | 0.55 | 0.52 | 0.66 | 1.44 | 0.07 | 0.04 | 2.15 | 0 | 2.03 |
| 4.25 | 0.58 | 0.66 | 1.12 | 0.78 | 1.13 | 0.05 | 0.04 | 1.15 | 0.10 | 1.05 |
| 4.35 | 0.33 | 0.81 | 1.03 | 1.36 | 0.81 | 0.14 | 0.07 | 0.65 | 0.57 | 0.60 |
| 4.45 | 0.11 | 1.01 | 1.44 | 1.44 | 0.52 | 0.17 | 0.20 | 0.19 | 0.62 | 0.14 |
| 4.55 | 0.03 | 1.13 | 1.55 | 1.57 | 0.31 | 0.43 | 0.33 | 0 | 1.03 | 0.09 |
| 4.65 | 0.02 | 1.20 | 1.70 | 1.71 | 0.25 | 0.54 | 0.57 | 0 | 1.86 | 0 |
| 4.75 | 0 | 1.08 | 1.97 | 1.32 | 0.19 | 0.77 | 0.70 | 0 | 2.41 | 0 |
| 4.85 | 0 | 1.04 | 2.15 | 1.88 | 0.25 | 1.04 | 1.16 | 0 | 3.07 | 0 |
| 4.95 | 0 | 0.93 | 2.54 | 2.46 | 0.42 | 1.27 | 1.19 | 0 | 3.31 | 0 |
| 5.05 | 0 | 0.82 | 2.69 | 2.82 | 0.57 | 1.30 | 1.30 | 0 | 3.82 | 0 |
| 5.15 | 0.03 | 0.78 | 3.15 | 3.19 | 0.71 | 1.20 | 1.30 | 0 | 3.53 | 0 |
| 5.25 | 0.03 | 0.87 | 2.87 | 2.88 | 0.88 | 1.20 | 1.21 | 0 | 3.04 | 0 |
| 5.35 | 0.06 | 0.84 | 2.32 | 2.80 | 0.97 | 1.11 | 1.06 | 0 | 2.36 | 0 |
| 5.45 | 0.06 | 1.05 | 1.84 | 1.87 | 1.00 | 0.98 | 0.93 | 0 | 1.56 | 0 |
| 5.55 | 0.09 | 1.24 | 1.24 | 1.41 | 1.08 | 0.83 | 0.89 | 0 | 1.12 | 0 |
| 5.65 | 0.21 | 1.38 | 0.81 | 0.78 | 1.09 | 0.70 | 0.77 | 0 | 0.61 | 0 |
| 5.75 | 0.31 | 1.57 | 0.41 | 0.43 | 1.01 | 0.79 | 0.76 | 0 | 0.30 | 0 |
| 5.85 | 0.39 | 1.70 | 0.24 | 0.23 | 0.94 | 1.02 | 0.97 | 0 | 0.10 | 0 |
| 5.95 | 0.43 | 1.68 | 0.13 | 0.08 | 0.82 | 1.16 | 1.15 | 0 | 0.08 | 0 |

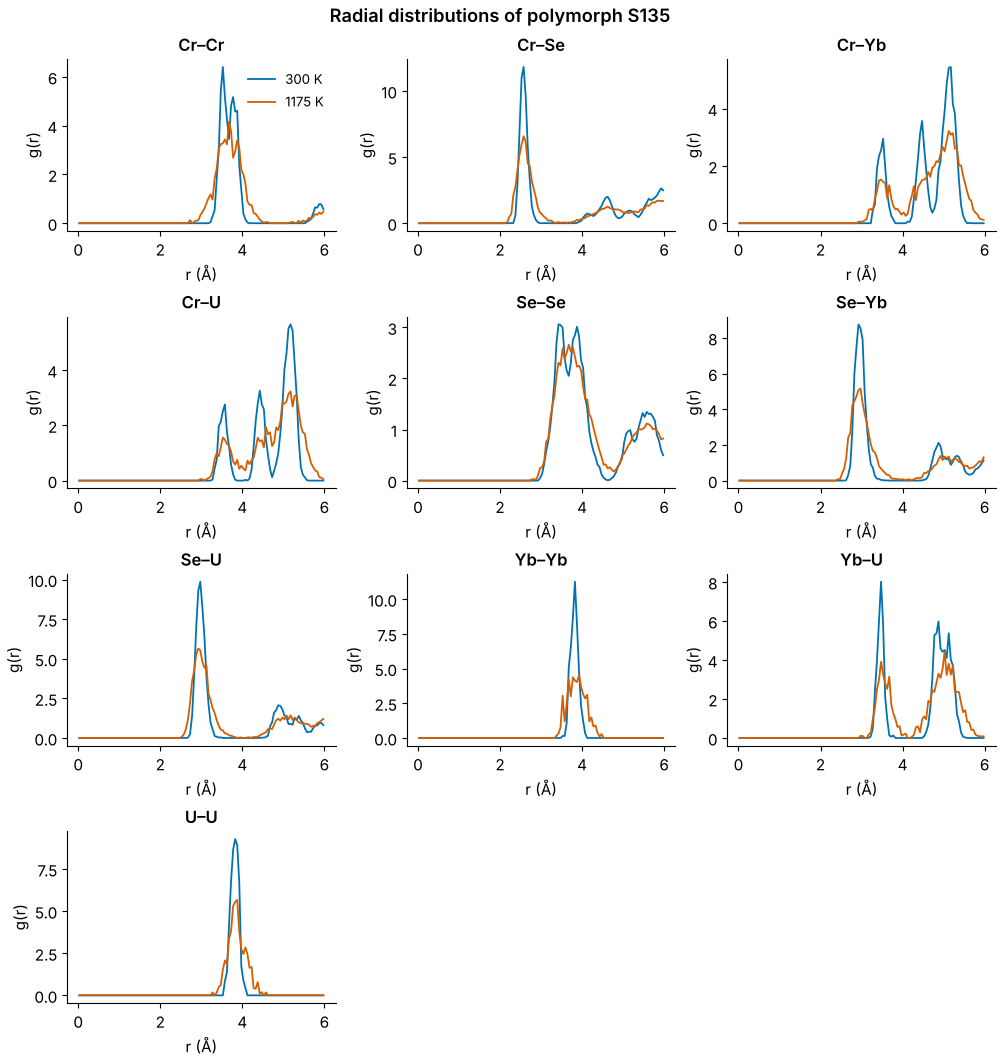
The radial distribution of each pair of elements in polymorph S135, at 300 and 1175 K.

The number of neighbours is the integral of 4πr²ρ g(r) out to the minimum after the first peak, on the finer steps. A peak under 0.8 doesn't count, and a pair is left out unless g(r), smoothed, then falls to under 1 and under 0.6 of the peak within the range gathered.

| T (K) | Pair | Peak (Å) | Height | Minimum (Å) | Of the second round the first | Of the first round the second |
| --- | --- | --- | --- | --- | --- | --- |
| 300 | Cr–Cr | 3.53 | 6.4 | 4.30 | 4.00 | 4.00 |
| 525 | Cr–Cr | 3.73 | 4.6 | 4.50 | 4.00 | 4.00 |
| 750 | Cr–Cr | 3.68 | 4.6 | 4.55 | 4.00 | 4.00 |
| 950 | Cr–Cr | 3.73 | 4.5 | 4.60 | 4.00 | 4.00 |
| 1175 | Cr–Cr | 3.68 | 4.2 | 4.80 | 4.00 | 4.00 |
| 300 | Cr–Se | 2.58 | 11.8 | 3.30 | 6.00 | 2.00 |
| 525 | Cr–Se | 2.58 | 9.6 | 3.30 | 6.00 | 2.00 |
| 750 | Cr–Se | 2.58 | 7.4 | 3.50 | 6.00 | 2.00 |
| 950 | Cr–Se | 2.58 | 7.1 | 3.55 | 6.00 | 2.00 |
| 1175 | Cr–Se | 2.58 | 6.6 | 3.60 | 6.01 | 2.00 |
| 300 | Cr–Yb | 3.53 | 2.9 | 3.95 | 0.50 | 1.00 |
| 525 | Cr–Yb | 3.53 | 2.2 | 4.00 | 0.50 | 1.00 |
| 750 | Cr–Yb | 3.53 | 1.8 | 4.00 | 0.51 | 1.01 |
| 950 | Cr–Yb | 3.48 | 1.6 | 4.00 | 0.49 | 0.99 |
| 1175 | Cr–Yb | 3.48 | 1.5 | 4.05 | 0.51 | 1.03 |
| 300 | Cr–U | 3.58 | 2.8 | 4.00 | 0.50 | 1.00 |
| 525 | Cr–U | 3.58 | 2.5 | 4.00 | 0.50 | 1.00 |
| 750 | Cr–U | 3.48 | 2.0 | 4.05 | 0.50 | 1.01 |
| 950 | Cr–U | 3.58 | 1.9 | 4.05 | 0.51 | 1.01 |
| 1175 | Cr–U | 3.53 | 1.6 | 4.05 | 0.51 | 1.02 |
| 525 | Se–Se | 3.53 | 2.8 | 4.70 | 11.36 | 11.36 |
| 750 | Se–Se | 3.62 | 2.7 | 4.70 | 11.37 | 11.37 |
| 950 | Se–Se | 3.68 | 2.8 | 4.75 | 11.39 | 11.39 |
| 1175 | Se–Se | 3.68 | 2.7 | 4.80 | 11.45 | 11.45 |
| 300 | Se–Yb | 2.93 | 8.8 | 3.80 | 1.33 | 8.00 |
| 525 | Se–Yb | 2.93 | 7.1 | 4.05 | 1.33 | 8.00 |
| 750 | Se–Yb | 2.88 | 6.5 | 4.10 | 1.33 | 8.00 |
| 950 | Se–Yb | 2.88 | 5.6 | 4.10 | 1.33 | 7.98 |
| 1175 | Se–Yb | 2.98 | 5.2 | 4.20 | 1.33 | 8.00 |
| 300 | Se–U | 2.98 | 9.9 | 3.65 | 1.33 | 8.00 |
| 525 | Se–U | 3.03 | 8.4 | 3.80 | 1.33 | 8.00 |
| 750 | Se–U | 2.98 | 7.1 | 4.20 | 1.33 | 8.00 |
| 950 | Se–U | 2.98 | 6.2 | 3.95 | 1.33 | 7.99 |
| 1175 | Se–U | 2.93 | 5.6 | 4.05 | 1.33 | 7.99 |
| 300 | Yb–Yb | 3.83 | 11.3 | 4.25 | 2.00 | 2.00 |
| 525 | Yb–Yb | 3.78 | 7.2 | 4.50 | 2.00 | 2.00 |
| 750 | Yb–Yb | 3.88 | 7.0 | 4.50 | 2.00 | 2.00 |
| 950 | Yb–Yb | 3.83 | 4.9 | 4.65 | 2.00 | 2.00 |
| 1175 | Yb–Yb | 3.93 | 4.5 | 4.65 | 2.00 | 2.00 |
| 300 | Yb–U | 3.48 | 8.0 | 3.95 | 1.00 | 1.00 |
| 525 | Yb–U | 3.48 | 5.5 | 4.00 | 1.00 | 1.00 |
| 750 | Yb–U | 3.43 | 4.3 | 4.15 | 1.00 | 1.00 |
| 950 | Yb–U | 3.53 | 3.5 | 4.25 | 1.01 | 1.01 |
| 1175 | Yb–U | 3.48 | 3.9 | 4.20 | 1.00 | 1.00 |
| 300 | U–U | 3.83 | 9.3 | 4.25 | 2.00 | 2.00 |
| 525 | U–U | 3.88 | 8.6 | 4.35 | 2.00 | 2.00 |
| 750 | U–U | 3.88 | 6.4 | 4.50 | 2.00 | 2.00 |
| 950 | U–U | 3.83 | 5.6 | 4.70 | 2.00 | 2.00 |
| 1175 | U–U | 3.88 | 5.7 | 4.75 | 2.00 | 2.00 |

### Vibrational spectra

Each element's spectrum is the power of the Fourier transform of its velocities, in overlapping windows of 4 ps, with the frequencies corrected for the time step. For comparison the 480 harmonic modes of the same box were found at 0 K by finite displacements, up to 7.4 THz, and none is imaginary beyond 0.3i THz. The difference between the two is from expansion and anharmonic motion.

The spectrum of Cr in 1/THz, smoothed by a Gaussian of σ = 0.15 THz, up to 8.4 THz and without the empty rows:

| THz | Harmonic | 300 K | 525 K | 750 K | 950 K | 1175 K |
| --- | --- | --- | --- | --- | --- | --- |
| 0.12 | 0.006 | 0.000 | 0.000 | 0.000 | 0.000 | 0.000 |
| 0.38 | 0.000 | 0.000 | 0.000 | 0.000 | 0.001 | 0.001 |
| 0.62 | 0.000 | 0.000 | 0.001 | 0.002 | 0.003 | 0.005 |
| 0.88 | 0.001 | 0.003 | 0.004 | 0.007 | 0.009 | 0.016 |
| 1.12 | 0.008 | 0.010 | 0.014 | 0.014 | 0.020 | 0.029 |
| 1.38 | 0.020 | 0.026 | 0.026 | 0.023 | 0.033 | 0.038 |
| 1.62 | 0.032 | 0.038 | 0.033 | 0.038 | 0.049 | 0.051 |
| 1.88 | 0.032 | 0.043 | 0.045 | 0.056 | 0.065 | 0.072 |
| 2.12 | 0.043 | 0.048 | 0.067 | 0.078 | 0.083 | 0.097 |
| 2.38 | 0.061 | 0.059 | 0.089 | 0.100 | 0.098 | 0.119 |
| 2.62 | 0.082 | 0.079 | 0.112 | 0.111 | 0.112 | 0.129 |
| 2.88 | 0.107 | 0.094 | 0.124 | 0.114 | 0.118 | 0.127 |
| 3.12 | 0.124 | 0.099 | 0.114 | 0.111 | 0.117 | 0.123 |
| 3.38 | 0.107 | 0.100 | 0.105 | 0.103 | 0.111 | 0.114 |
| 3.62 | 0.108 | 0.092 | 0.099 | 0.089 | 0.093 | 0.099 |
| 3.88 | 0.092 | 0.073 | 0.076 | 0.072 | 0.073 | 0.088 |
| 4.12 | 0.048 | 0.052 | 0.053 | 0.064 | 0.070 | 0.089 |
| 4.38 | 0.036 | 0.041 | 0.048 | 0.065 | 0.085 | 0.104 |
| 4.62 | 0.041 | 0.042 | 0.048 | 0.075 | 0.104 | 0.121 |
| 4.88 | 0.039 | 0.051 | 0.051 | 0.085 | 0.129 | 0.144 |
| 5.12 | 0.040 | 0.056 | 0.068 | 0.109 | 0.172 | 0.185 |
| 5.38 | 0.041 | 0.069 | 0.116 | 0.170 | 0.229 | 0.240 |
| 5.62 | 0.055 | 0.145 | 0.192 | 0.250 | 0.268 | 0.290 |
| 5.88 | 0.060 | 0.292 | 0.269 | 0.345 | 0.308 | 0.316 |
| 6.12 | 0.307 | 0.341 | 0.334 | 0.429 | 0.359 | 0.323 |
| 6.38 | 0.368 | 0.348 | 0.431 | 0.434 | 0.360 | 0.282 |
| 6.62 | 0.326 | 0.498 | 0.513 | 0.364 | 0.272 | 0.194 |
| 6.88 | 0.572 | 0.588 | 0.435 | 0.239 | 0.157 | 0.121 |
| 7.12 | 0.657 | 0.407 | 0.228 | 0.115 | 0.097 | 0.077 |
| 7.38 | 0.507 | 0.147 | 0.078 | 0.054 | 0.070 | 0.053 |
| 7.62 | 0.073 | 0.032 | 0.034 | 0.036 | 0.048 | 0.044 |
| 7.88 | 0.001 | 0.015 | 0.025 | 0.030 | 0.036 | 0.038 |
| 8.12 | 0.000 | 0.013 | 0.021 | 0.027 | 0.030 | 0.032 |
| 8.38 | 0.000 | 0.011 | 0.018 | 0.024 | 0.025 | 0.027 |

The spectrum of Se in 1/THz, smoothed by a Gaussian of σ = 0.15 THz, up to 8.4 THz and without the empty rows:

| THz | Harmonic | 300 K | 525 K | 750 K | 950 K | 1175 K |
| --- | --- | --- | --- | --- | --- | --- |
| 0.12 | 0.010 | 0.000 | 0.000 | 0.000 | 0.001 | 0.001 |
| 0.38 | 0.001 | 0.000 | 0.000 | 0.001 | 0.002 | 0.002 |
| 0.62 | 0.000 | 0.001 | 0.002 | 0.004 | 0.007 | 0.008 |
| 0.88 | 0.004 | 0.005 | 0.008 | 0.012 | 0.020 | 0.026 |
| 1.12 | 0.014 | 0.017 | 0.025 | 0.025 | 0.039 | 0.047 |
| 1.38 | 0.033 | 0.047 | 0.048 | 0.045 | 0.063 | 0.063 |
| 1.62 | 0.062 | 0.074 | 0.060 | 0.066 | 0.084 | 0.080 |
| 1.88 | 0.063 | 0.078 | 0.072 | 0.085 | 0.107 | 0.104 |
| 2.12 | 0.065 | 0.079 | 0.099 | 0.121 | 0.141 | 0.140 |
| 2.38 | 0.084 | 0.097 | 0.137 | 0.168 | 0.172 | 0.187 |
| 2.62 | 0.115 | 0.150 | 0.189 | 0.200 | 0.201 | 0.227 |
| 2.88 | 0.204 | 0.202 | 0.228 | 0.214 | 0.228 | 0.247 |
| 3.12 | 0.242 | 0.217 | 0.240 | 0.223 | 0.247 | 0.272 |
| 3.38 | 0.226 | 0.241 | 0.265 | 0.233 | 0.262 | 0.291 |
| 3.62 | 0.264 | 0.263 | 0.276 | 0.252 | 0.274 | 0.285 |
| 3.88 | 0.272 | 0.272 | 0.261 | 0.285 | 0.276 | 0.267 |
| 4.12 | 0.242 | 0.318 | 0.286 | 0.302 | 0.275 | 0.256 |
| 4.38 | 0.331 | 0.327 | 0.311 | 0.305 | 0.278 | 0.260 |
| 4.62 | 0.331 | 0.308 | 0.294 | 0.305 | 0.269 | 0.253 |
| 4.88 | 0.311 | 0.303 | 0.251 | 0.271 | 0.232 | 0.211 |
| 5.12 | 0.293 | 0.250 | 0.202 | 0.200 | 0.176 | 0.157 |
| 5.38 | 0.223 | 0.177 | 0.160 | 0.131 | 0.125 | 0.121 |
| 5.62 | 0.179 | 0.108 | 0.107 | 0.097 | 0.096 | 0.099 |
| 5.88 | 0.049 | 0.075 | 0.079 | 0.092 | 0.083 | 0.080 |
| 6.12 | 0.047 | 0.074 | 0.080 | 0.088 | 0.077 | 0.067 |
| 6.38 | 0.070 | 0.068 | 0.080 | 0.073 | 0.067 | 0.055 |
| 6.62 | 0.058 | 0.071 | 0.076 | 0.057 | 0.048 | 0.039 |
| 6.88 | 0.071 | 0.071 | 0.060 | 0.039 | 0.030 | 0.027 |
| 7.12 | 0.070 | 0.047 | 0.033 | 0.022 | 0.021 | 0.019 |
| 7.38 | 0.049 | 0.019 | 0.014 | 0.013 | 0.016 | 0.014 |
| 7.62 | 0.007 | 0.006 | 0.008 | 0.010 | 0.012 | 0.012 |
| 7.88 | 0.000 | 0.004 | 0.006 | 0.008 | 0.009 | 0.011 |
| 8.12 | 0.000 | 0.003 | 0.005 | 0.007 | 0.007 | 0.009 |
| 8.38 | 0.000 | 0.003 | 0.004 | 0.006 | 0.006 | 0.007 |

The spectrum of Yb in 1/THz, smoothed by a Gaussian of σ = 0.15 THz, up to 8.4 THz and without the empty rows:

| THz | Harmonic | 300 K | 525 K | 750 K | 950 K | 1175 K |
| --- | --- | --- | --- | --- | --- | --- |
| 0.12 | 0.021 | 0.000 | 0.000 | 0.001 | 0.002 | 0.002 |
| 0.38 | 0.001 | 0.001 | 0.001 | 0.003 | 0.006 | 0.010 |
| 0.62 | 0.001 | 0.004 | 0.005 | 0.013 | 0.025 | 0.036 |
| 0.88 | 0.013 | 0.018 | 0.024 | 0.048 | 0.082 | 0.114 |
| 1.12 | 0.043 | 0.066 | 0.082 | 0.123 | 0.189 | 0.230 |
| 1.38 | 0.109 | 0.194 | 0.184 | 0.287 | 0.374 | 0.353 |
| 1.62 | 0.267 | 0.372 | 0.342 | 0.487 | 0.488 | 0.402 |
| 1.88 | 0.497 | 0.493 | 0.488 | 0.507 | 0.444 | 0.390 |
| 2.12 | 0.532 | 0.522 | 0.529 | 0.433 | 0.397 | 0.399 |
| 2.38 | 0.454 | 0.446 | 0.455 | 0.381 | 0.355 | 0.382 |
| 2.62 | 0.325 | 0.346 | 0.423 | 0.342 | 0.356 | 0.353 |
| 2.88 | 0.380 | 0.345 | 0.455 | 0.322 | 0.353 | 0.290 |
| 3.12 | 0.433 | 0.326 | 0.322 | 0.230 | 0.236 | 0.201 |
| 3.38 | 0.254 | 0.207 | 0.151 | 0.143 | 0.127 | 0.148 |
| 3.62 | 0.128 | 0.111 | 0.093 | 0.106 | 0.087 | 0.115 |
| 3.88 | 0.092 | 0.085 | 0.072 | 0.091 | 0.073 | 0.094 |
| 4.12 | 0.074 | 0.097 | 0.072 | 0.089 | 0.075 | 0.080 |
| 4.38 | 0.094 | 0.096 | 0.070 | 0.084 | 0.076 | 0.076 |
| 4.62 | 0.080 | 0.079 | 0.061 | 0.080 | 0.063 | 0.072 |
| 4.88 | 0.068 | 0.064 | 0.048 | 0.065 | 0.044 | 0.056 |
| 5.12 | 0.047 | 0.044 | 0.032 | 0.044 | 0.031 | 0.041 |
| 5.38 | 0.031 | 0.026 | 0.021 | 0.027 | 0.021 | 0.030 |
| 5.62 | 0.018 | 0.013 | 0.013 | 0.018 | 0.016 | 0.022 |
| 5.88 | 0.004 | 0.007 | 0.008 | 0.014 | 0.013 | 0.018 |
| 6.12 | 0.002 | 0.006 | 0.007 | 0.011 | 0.011 | 0.014 |
| 6.38 | 0.002 | 0.005 | 0.007 | 0.009 | 0.009 | 0.012 |
| 6.62 | 0.002 | 0.005 | 0.006 | 0.007 | 0.007 | 0.009 |
| 6.88 | 0.003 | 0.005 | 0.005 | 0.005 | 0.006 | 0.007 |
| 7.12 | 0.002 | 0.003 | 0.004 | 0.004 | 0.004 | 0.005 |
| 7.38 | 0.002 | 0.002 | 0.002 | 0.003 | 0.004 | 0.004 |
| 7.62 | 0.000 | 0.001 | 0.002 | 0.003 | 0.003 | 0.004 |
| 7.88 | 0.000 | 0.001 | 0.001 | 0.002 | 0.002 | 0.004 |
| 8.12 | 0.000 | 0.001 | 0.001 | 0.002 | 0.002 | 0.003 |
| 8.38 | 0.000 | 0.001 | 0.001 | 0.002 | 0.002 | 0.002 |

The spectrum of U in 1/THz, smoothed by a Gaussian of σ = 0.15 THz, up to 8.4 THz and without the empty rows:

| THz | Harmonic | 300 K | 525 K | 750 K | 950 K | 1175 K |
| --- | --- | --- | --- | --- | --- | --- |
| 0.12 | 0.029 | 0.000 | 0.000 | 0.001 | 0.001 | 0.002 |
| 0.38 | 0.002 | 0.001 | 0.001 | 0.003 | 0.006 | 0.009 |
| 0.62 | 0.001 | 0.005 | 0.007 | 0.015 | 0.030 | 0.044 |
| 0.88 | 0.020 | 0.027 | 0.042 | 0.056 | 0.099 | 0.151 |
| 1.12 | 0.075 | 0.090 | 0.144 | 0.143 | 0.230 | 0.311 |
| 1.38 | 0.188 | 0.267 | 0.320 | 0.344 | 0.443 | 0.465 |
| 1.62 | 0.457 | 0.534 | 0.471 | 0.540 | 0.574 | 0.508 |
| 1.88 | 0.640 | 0.642 | 0.513 | 0.537 | 0.560 | 0.460 |
| 2.12 | 0.528 | 0.556 | 0.489 | 0.482 | 0.468 | 0.386 |
| 2.38 | 0.431 | 0.383 | 0.390 | 0.414 | 0.323 | 0.300 |
| 2.62 | 0.226 | 0.250 | 0.318 | 0.303 | 0.228 | 0.248 |
| 2.88 | 0.256 | 0.230 | 0.292 | 0.216 | 0.187 | 0.193 |
| 3.12 | 0.232 | 0.199 | 0.196 | 0.142 | 0.148 | 0.146 |
| 3.38 | 0.135 | 0.147 | 0.140 | 0.106 | 0.115 | 0.126 |
| 3.62 | 0.121 | 0.114 | 0.127 | 0.103 | 0.092 | 0.103 |
| 3.88 | 0.124 | 0.092 | 0.100 | 0.099 | 0.074 | 0.084 |
| 4.12 | 0.082 | 0.087 | 0.083 | 0.089 | 0.068 | 0.081 |
| 4.38 | 0.081 | 0.083 | 0.076 | 0.080 | 0.069 | 0.079 |
| 4.62 | 0.078 | 0.071 | 0.067 | 0.079 | 0.067 | 0.073 |
| 4.88 | 0.073 | 0.067 | 0.058 | 0.071 | 0.055 | 0.057 |
| 5.12 | 0.076 | 0.055 | 0.047 | 0.051 | 0.040 | 0.039 |
| 5.38 | 0.053 | 0.037 | 0.037 | 0.032 | 0.027 | 0.026 |
| 5.62 | 0.039 | 0.019 | 0.024 | 0.020 | 0.018 | 0.020 |
| 5.88 | 0.013 | 0.009 | 0.012 | 0.014 | 0.014 | 0.016 |
| 6.12 | 0.003 | 0.006 | 0.008 | 0.011 | 0.011 | 0.013 |
| 6.38 | 0.002 | 0.004 | 0.006 | 0.008 | 0.009 | 0.011 |
| 6.62 | 0.001 | 0.004 | 0.005 | 0.007 | 0.008 | 0.008 |
| 6.88 | 0.002 | 0.004 | 0.004 | 0.006 | 0.006 | 0.006 |
| 7.12 | 0.002 | 0.003 | 0.003 | 0.004 | 0.004 | 0.005 |
| 7.38 | 0.002 | 0.002 | 0.002 | 0.003 | 0.003 | 0.004 |
| 7.62 | 0.000 | 0.001 | 0.002 | 0.003 | 0.003 | 0.003 |
| 7.88 | 0.000 | 0.001 | 0.001 | 0.002 | 0.002 | 0.003 |
| 8.12 | 0.000 | 0.001 | 0.001 | 0.002 | 0.002 | 0.002 |
| 8.38 | 0.000 | 0.001 | 0.001 | 0.001 | 0.001 | 0.002 |

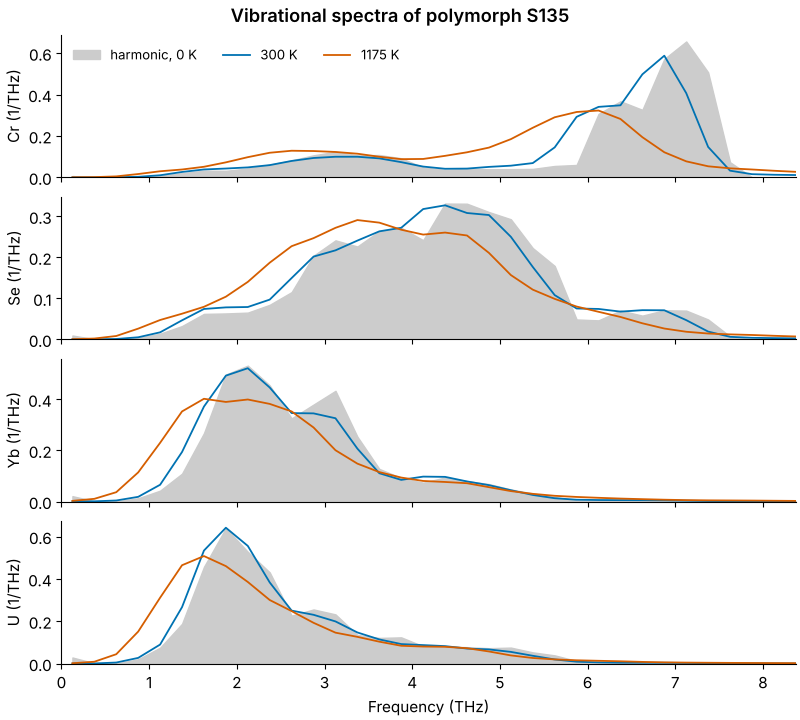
Each element's vibrational spectrum in polymorph S135, from its velocities at 300 and 1175 K, over the harmonic spectrum of the same box at 0 K (grey). Each curve has an area of 1.

Each element's mean frequency is the first moment of its spectrum before smoothing, from 0.2 THz to a quarter above the highest harmonic mode. Broad tails count in it, so it can rise while the peaks fall. The table has it in THz, with the error from the scatter between parts of the run, as a root mean square over the temperatures, and its change from the harmonic one.

| Element | Harmonic | 300 K | 525 K | 750 K | 950 K | 1175 K |
| --- | --- | --- | --- | --- | --- | --- |
| Cr | 5.88 | 5.75 ± 0.05 (−2.3%) | 5.53 ± 0.05 (−5.9%) | 5.36 ± 0.05 (−8.8%) | 5.21 ± 0.05 (−11.4%) | 5.02 ± 0.05 (−14.6%) |
| Se | 4.26 | 4.18 ± 0.02 (−1.9%) | 4.10 ± 0.02 (−3.8%) | 4.04 ± 0.02 (−5.1%) | 3.92 ± 0.02 (−8.1%) | 3.84 ± 0.02 (−9.8%) |
| Yb | 2.70 | 2.65 ± 0.03 (−1.7%) | 2.60 ± 0.03 (−3.6%) | 2.57 ± 0.03 (−4.8%) | 2.46 ± 0.03 (−8.8%) | 2.52 ± 0.03 (−6.6%) |
| U | 2.58 | 2.52 ± 0.03 (−2.3%) | 2.53 ± 0.03 (−1.9%) | 2.50 ± 0.03 (−3.3%) | 2.35 ± 0.03 (−8.9%) | 2.36 ± 0.03 (−8.5%) |

## The melt of YbUCr2Se6

Classical molecular dynamics of the melt in the open learned potential PET-OMat (pet-omat-s v1.0.0), which learned PBE and PBE+U, with diffusion from mean squared displacements and viscosity from the Green–Kubo relation. A melt has no memory of a polymorph, so this holds for the composition. The box holds 160 atoms for 41 ps, so the melt cannot part into two liquids or lose a gas as a real one might, and diffusion in so small a box is somewhat too slow. The nuclei are classical, and the potential has no explicit electrons. PET-OMat has no spin–orbit coupling, and no bar covers that. The atomic mass is taken as 238 for U, and the heat and damage of radioactive decay are left out.

A box of 160 atoms was melted at 1990 K and drawn out into a cube. Copies were run at 1.05, 1.2 and 1.35 times 1280 K, a working value that was set from the runs on polymorph S135 and is not a melting point. Each settled for 6 ps and was measured for 10 ps at zero pressure, and then ran for 25 ps at its mean volume with a weak thermostat. The time step was 3 fs.

A run is left out if it swelled to over 2.5 times the volume of the crystal at rest, as when something boils off, or if its volume drifted steadily by over 6% from the first three tenths of the measured stretch to the last three. So is any run hotter than one that swelled.

| T (K) | Volume over the crystal's | Drift (%) | Kept |
| --- | --- | --- | --- |
| 1340 | 1.24 ± 0.01 | 0.3 | yes |
| 1540 | 1.27 ± 0.02 | 1.0 | yes |
| 1730 | 1.30 ± 0.02 | -1.7 | yes |

### Density and heat capacity

The enthalpy is measured from the crystal at rest, whose volume is 22.48 Å³ per atom. Errors are from five blocks, and are doubled, since a melt's blocks are correlated. The density is 1.66054 × 98.890/V, where 98.890 is the mean atomic mass.

| T set (K) | T found (K) | Enthalpy (meV/atom) | V (Å³/atom) | Density (g/cm³) |
| --- | --- | --- | --- | --- |
| 1340 | 1376 | 546.8 ± 10.4 | 27.99 ± 0.19 | 5.866 ± 0.040 |
| 1540 | 1574 | 603.9 ± 21.7 | 28.51 ± 0.35 | 5.761 ± 0.071 |
| 1730 | 1775 | 705.0 ± 8.1 | 29.14 ± 0.50 | 5.636 ± 0.096 |

A melt that is still settling, or boiling, shows a drift. These are successive tenths of each measured stretch, as the enthalpy and V.

| Tenth | 1340 K | 1540 K | 1730 K |
| --- | --- | --- | --- |
| 1 | 537.5, 28.31 | 594.0, 27.62 | 720.1, 29.85 |
| 2 | 540.0, 27.86 | 579.6, 28.16 | 709.2, 29.33 |
| 3 | 568.2, 27.97 | 605.2, 28.78 | 708.1, 29.48 |
| 4 | 566.4, 28.37 | 625.8, 28.52 | 710.5, 29.67 |
| 5 | 546.1, 27.84 | 645.7, 28.89 | 711.6, 29.10 |
| 6 | 551.0, 27.50 | 632.3, 28.95 | 708.6, 28.87 |
| 7 | 543.1, 27.66 | 608.7, 28.47 | 702.5, 27.80 |
| 8 | 534.5, 28.21 | 598.8, 28.45 | 690.3, 28.57 |
| 9 | 540.1, 28.02 | 580.0, 28.10 | 702.0, 29.15 |
| 10 | 543.3, 28.17 | 575.0, 28.88 | 690.7, 29.47 |

A straight line's slope is Σ (T − T̄) y / Σ (T − T̄)², with the temperatures found, and its error is from the points' errors or their scatter, whichever is larger. With y = ln V the expansion is 8.00/79602 = 100 ± 46 × 10⁻⁶/K, and with y the enthalpy the heat capacity is 31583/79602 = 0.3968 meV/K per atom, or 4.60 ± 0.72 k.

### Structure

g(r) is the density of one element's atoms at a distance r from another's, over their mean density. It was gathered in steps of 0.05 Å, and is printed in steps of 0.1 Å from the first that isn't empty.

At 1340 K:

| r (Å) | Cr–Cr | Cr–Se | Cr–Yb | Cr–U | Se–Se | Se–Yb | Se–U | Yb–Yb | Yb–U | U–U |
| --- | --- | --- | --- | --- | --- | --- | --- | --- | --- | --- |
| 2.05 | 0 | 0.01 | 0 | 0.03 | 0 | 0 | 0 | 0 | 0 | 0 |
| 2.15 | 0 | 0.19 | 0 | 0.02 | 0 | 0 | 0 | 0 | 0 | 0 |
| 2.25 | 0.02 | 1.34 | 0 | 0 | 0 | 0 | 0 | 0 | 0 | 0 |
| 2.35 | 0.12 | 3.50 | 0 | 0.02 | 0 | 0.05 | 0 | 0 | 0 | 0 |
| 2.45 | 0.05 | 5.24 | 0 | 0 | 0.01 | 0.35 | 0.14 | 0 | 0 | 0 |
| 2.55 | 0.12 | 5.43 | 0 | 0 | 0 | 1.74 | 0.89 | 0 | 0 | 0 |
| 2.65 | 0.31 | 4.00 | 0 | 0 | 0 | 3.72 | 3.07 | 0 | 0 | 0 |
| 2.75 | 0.76 | 2.64 | 0.04 | 0.07 | 0.03 | 4.82 | 5.10 | 0 | 0 | 0 |
| 2.85 | 1.07 | 1.69 | 0.13 | 0.07 | 0.08 | 4.71 | 5.42 | 0 | 0 | 0.05 |
| 2.95 | 1.24 | 1.13 | 0.26 | 0.12 | 0.19 | 3.87 | 4.59 | 0 | 0 | 0 |
| 3.05 | 1.21 | 0.69 | 0.48 | 0.36 | 0.41 | 2.57 | 3.21 | 0 | 0 | 0.05 |
| 3.15 | 1.49 | 0.54 | 0.91 | 0.67 | 0.73 | 1.71 | 2.27 | 0 | 0 | 0.09 |
| 3.25 | 1.66 | 0.42 | 1.10 | 0.91 | 1.09 | 1.19 | 1.48 | 0.04 | 0 | 0.04 |
| 3.35 | 1.54 | 0.35 | 1.59 | 1.26 | 1.47 | 0.75 | 1.09 | 0.04 | 0.10 | 0.23 |
| 3.45 | 1.44 | 0.32 | 1.85 | 1.69 | 1.84 | 0.61 | 0.72 | 0.22 | 0.13 | 0.40 |
| 3.55 | 1.50 | 0.34 | 2.09 | 2.10 | 2.09 | 0.46 | 0.54 | 0.55 | 0.34 | 0.72 |
| 3.65 | 1.61 | 0.29 | 2.11 | 1.78 | 2.20 | 0.41 | 0.41 | 0.56 | 0.39 | 1.14 |
| 3.75 | 1.23 | 0.27 | 2.00 | 2.05 | 2.15 | 0.34 | 0.33 | 1.33 | 0.90 | 1.21 |
| 3.85 | 1.17 | 0.31 | 2.20 | 1.86 | 2.05 | 0.34 | 0.28 | 1.23 | 0.97 | 1.73 |
| 3.95 | 1.14 | 0.38 | 1.82 | 1.46 | 1.78 | 0.32 | 0.25 | 1.48 | 1.39 | 1.67 |
| 4.05 | 1.12 | 0.40 | 1.58 | 1.42 | 1.66 | 0.41 | 0.24 | 1.91 | 1.55 | 1.86 |
| 4.15 | 1.00 | 0.45 | 1.64 | 1.30 | 1.40 | 0.34 | 0.25 | 1.69 | 1.93 | 2.12 |
| 4.25 | 0.97 | 0.49 | 1.19 | 1.19 | 1.21 | 0.37 | 0.27 | 1.98 | 1.89 | 1.88 |
| 4.35 | 0.90 | 0.55 | 1.26 | 0.85 | 1.06 | 0.46 | 0.26 | 1.84 | 1.97 | 2.14 |
| 4.45 | 0.86 | 0.65 | 1.13 | 0.79 | 0.91 | 0.57 | 0.33 | 1.56 | 1.43 | 1.65 |
| 4.55 | 0.89 | 0.79 | 1.07 | 0.94 | 0.88 | 0.50 | 0.34 | 1.33 | 1.56 | 1.63 |
| 4.65 | 1.00 | 0.82 | 1.10 | 0.95 | 0.76 | 0.62 | 0.41 | 1.29 | 1.32 | 1.29 |
| 4.75 | 0.90 | 0.91 | 1.01 | 0.89 | 0.77 | 0.61 | 0.52 | 1.52 | 1.22 | 1.25 |
| 4.85 | 0.68 | 1.05 | 1.02 | 1.01 | 0.81 | 0.74 | 0.57 | 1.21 | 1.33 | 0.98 |
| 4.95 | 0.88 | 1.13 | 1.05 | 1.07 | 0.81 | 0.75 | 0.72 | 1.17 | 1.10 | 0.91 |
| 5.05 | 0.81 | 1.18 | 1.17 | 1.12 | 0.82 | 0.89 | 0.80 | 1.16 | 1.05 | 0.68 |
| 5.15 | 0.66 | 1.24 | 1.16 | 1.08 | 0.84 | 0.99 | 0.91 | 1.04 | 1.07 | 0.84 |
| 5.25 | 0.68 | 1.32 | 1.18 | 1.05 | 0.86 | 1.00 | 0.98 | 1.09 | 1.22 | 0.74 |
| 5.35 | 0.70 | 1.35 | 1.01 | 1.15 | 0.89 | 1.13 | 1.21 | 0.94 | 1.22 | 0.61 |
| 5.45 | 0.61 | 1.35 | 0.89 | 1.02 | 0.93 | 1.26 | 1.27 | 0.89 | 1.27 | 0.85 |
| 5.55 | 0.56 | 1.39 | 0.84 | 0.98 | 0.90 | 1.27 | 1.30 | 0.92 | 1.32 | 0.92 |
| 5.65 | 0.51 | 1.39 | 0.81 | 0.86 | 0.88 | 1.31 | 1.33 | 0.67 | 1.09 | 0.90 |
| 5.75 | 0.66 | 1.32 | 0.76 | 0.74 | 0.84 | 1.42 | 1.38 | 0.74 | 1.12 | 0.70 |
| 5.85 | 0.66 | 1.32 | 0.74 | 0.74 | 0.80 | 1.36 | 1.48 | 0.67 | 1.00 | 0.70 |
| 5.95 | 0.71 | 1.26 | 0.67 | 0.71 | 0.77 | 1.39 | 1.37 | 0.59 | 0.91 | 0.70 |

At 1540 K:

| r (Å) | Cr–Cr | Cr–Se | Cr–Yb | Cr–U | Se–Se | Se–Yb | Se–U | Yb–Yb | Yb–U | U–U |
| --- | --- | --- | --- | --- | --- | --- | --- | --- | --- | --- |
| 1.95 | 0.03 | 0 | 0 | 0 | 0 | 0 | 0 | 0 | 0 | 0 |
| 2.05 | 0 | 0.02 | 0 | 0 | 0 | 0 | 0 | 0 | 0 | 0 |
| 2.15 | 0.05 | 0.34 | 0 | 0.02 | 0 | 0 | 0 | 0 | 0 | 0 |
| 2.25 | 0.18 | 1.62 | 0 | 0 | 0 | 0 | 0 | 0 | 0 | 0 |
| 2.35 | 0.06 | 3.87 | 0 | 0 | 0 | 0.02 | 0.02 | 0 | 0 | 0 |
| 2.45 | 0.17 | 5.15 | 0 | 0 | 0 | 0.56 | 0.26 | 0 | 0 | 0 |
| 2.55 | 0.32 | 4.79 | 0 | 0.03 | 0.01 | 2.03 | 1.25 | 0 | 0 | 0 |
| 2.65 | 0.36 | 3.90 | 0.02 | 0.03 | 0.02 | 3.76 | 3.33 | 0 | 0 | 0 |
| 2.75 | 0.97 | 2.32 | 0.01 | 0.09 | 0.06 | 4.63 | 4.80 | 0 | 0 | 0 |
| 2.85 | 1.31 | 1.48 | 0.12 | 0.22 | 0.12 | 4.34 | 5.16 | 0 | 0 | 0.11 |
| 2.95 | 1.37 | 1.12 | 0.14 | 0.38 | 0.28 | 3.50 | 4.25 | 0 | 0 | 0.05 |
| 3.05 | 1.47 | 0.76 | 0.36 | 0.48 | 0.47 | 2.31 | 3.13 | 0 | 0 | 0 |
| 3.15 | 1.90 | 0.58 | 0.60 | 0.66 | 0.82 | 1.72 | 2.28 | 0.04 | 0 | 0.09 |
| 3.25 | 1.56 | 0.45 | 0.85 | 0.98 | 1.14 | 1.24 | 1.31 | 0.04 | 0.06 | 0.09 |
| 3.35 | 1.53 | 0.38 | 0.95 | 1.18 | 1.46 | 0.86 | 0.96 | 0.08 | 0.06 | 0.12 |
| 3.45 | 1.77 | 0.33 | 1.39 | 1.31 | 1.69 | 0.61 | 0.76 | 0.19 | 0.32 | 0.15 |
| 3.55 | 1.52 | 0.34 | 1.34 | 1.67 | 1.83 | 0.52 | 0.62 | 0.28 | 0.47 | 0.18 |
| 3.65 | 1.37 | 0.37 | 1.41 | 1.98 | 1.95 | 0.40 | 0.45 | 1.00 | 1.05 | 0.43 |
| 3.75 | 1.65 | 0.39 | 1.40 | 1.74 | 1.99 | 0.37 | 0.32 | 1.16 | 1.07 | 0.54 |
| 3.85 | 1.41 | 0.40 | 1.39 | 1.83 | 1.91 | 0.42 | 0.27 | 1.71 | 1.70 | 0.84 |
| 3.95 | 1.29 | 0.44 | 1.40 | 1.51 | 1.79 | 0.37 | 0.32 | 1.84 | 1.93 | 1.02 |
| 4.05 | 1.17 | 0.47 | 1.18 | 1.31 | 1.63 | 0.44 | 0.27 | 2.05 | 1.91 | 1.60 |
| 4.15 | 1.26 | 0.50 | 1.31 | 1.37 | 1.47 | 0.41 | 0.29 | 1.70 | 2.15 | 1.42 |
| 4.25 | 1.06 | 0.59 | 1.07 | 1.34 | 1.28 | 0.48 | 0.32 | 2.02 | 1.78 | 1.52 |
| 4.35 | 1.12 | 0.65 | 0.97 | 1.18 | 1.11 | 0.48 | 0.35 | 2.37 | 1.85 | 1.73 |
| 4.45 | 1.16 | 0.71 | 1.01 | 1.07 | 1.02 | 0.55 | 0.36 | 1.81 | 1.67 | 1.46 |
| 4.55 | 1.21 | 0.76 | 0.99 | 1.04 | 0.97 | 0.59 | 0.41 | 1.71 | 1.53 | 1.54 |
| 4.65 | 1.15 | 0.88 | 0.98 | 1.04 | 0.90 | 0.64 | 0.49 | 1.54 | 1.41 | 1.23 |
| 4.75 | 1.09 | 0.96 | 1.04 | 1.07 | 0.86 | 0.63 | 0.55 | 1.51 | 1.50 | 1.14 |
| 4.85 | 1.02 | 1.01 | 0.99 | 1.04 | 0.85 | 0.74 | 0.72 | 1.19 | 1.36 | 1.30 |
| 4.95 | 0.87 | 1.10 | 0.93 | 1.04 | 0.84 | 0.79 | 0.75 | 1.45 | 1.33 | 0.83 |
| 5.05 | 0.80 | 1.13 | 1.02 | 0.97 | 0.81 | 0.84 | 0.83 | 1.18 | 1.27 | 0.96 |
| 5.15 | 0.80 | 1.16 | 0.92 | 1.07 | 0.87 | 0.94 | 0.92 | 1.41 | 1.36 | 0.89 |
| 5.25 | 0.80 | 1.23 | 0.90 | 1.04 | 0.81 | 0.99 | 1.03 | 1.16 | 1.44 | 0.98 |
| 5.35 | 0.77 | 1.32 | 0.84 | 0.91 | 0.85 | 1.08 | 1.13 | 0.97 | 1.46 | 0.94 |
| 5.45 | 0.75 | 1.31 | 0.77 | 0.84 | 0.88 | 1.14 | 1.14 | 0.97 | 1.25 | 0.88 |
| 5.55 | 0.66 | 1.33 | 0.83 | 0.94 | 0.87 | 1.19 | 1.23 | 1.16 | 1.30 | 0.85 |
| 5.65 | 0.76 | 1.35 | 0.73 | 0.74 | 0.84 | 1.23 | 1.25 | 0.74 | 1.13 | 0.83 |
| 5.75 | 0.59 | 1.30 | 0.62 | 0.68 | 0.82 | 1.29 | 1.34 | 0.84 | 1.25 | 0.56 |
| 5.85 | 0.80 | 1.28 | 0.71 | 0.63 | 0.80 | 1.32 | 1.32 | 0.65 | 0.85 | 0.78 |
| 5.95 | 0.79 | 1.22 | 0.67 | 0.66 | 0.83 | 1.31 | 1.36 | 0.60 | 0.95 | 0.68 |

At 1730 K:

| r (Å) | Cr–Cr | Cr–Se | Cr–Yb | Cr–U | Se–Se | Se–Yb | Se–U | Yb–Yb | Yb–U | U–U |
| --- | --- | --- | --- | --- | --- | --- | --- | --- | --- | --- |
| 1.85 | 0.10 | 0 | 0 | 0 | 0 | 0 | 0 | 0 | 0 | 0 |
| 1.95 | 0 | 0 | 0 | 0 | 0 | 0 | 0 | 0 | 0 | 0 |
| 2.05 | 0.03 | 0.04 | 0 | 0.03 | 0 | 0 | 0 | 0 | 0 | 0 |
| 2.15 | 0.07 | 0.52 | 0 | 0.05 | 0 | 0 | 0 | 0 | 0 | 0 |
| 2.25 | 0.14 | 1.77 | 0 | 0.11 | 0.01 | 0.01 | 0 | 0 | 0 | 0 |
| 2.35 | 0.10 | 3.62 | 0 | 0.06 | 0.01 | 0.09 | 0 | 0 | 0 | 0 |
| 2.45 | 0.28 | 4.85 | 0.02 | 0.02 | 0.02 | 0.80 | 0.35 | 0 | 0 | 0 |
| 2.55 | 0.33 | 4.55 | 0.02 | 0.05 | 0.03 | 2.28 | 1.46 | 0 | 0 | 0 |
| 2.65 | 0.53 | 3.55 | 0.03 | 0.10 | 0.05 | 3.47 | 3.34 | 0 | 0 | 0 |
| 2.75 | 0.90 | 2.42 | 0.10 | 0.10 | 0.10 | 4.32 | 4.67 | 0 | 0 | 0.06 |
| 2.85 | 0.99 | 1.69 | 0.15 | 0.26 | 0.17 | 4.03 | 4.97 | 0 | 0 | 0.06 |
| 2.95 | 1.33 | 1.17 | 0.31 | 0.38 | 0.34 | 3.36 | 4.08 | 0 | 0 | 0 |
| 3.05 | 1.30 | 0.81 | 0.56 | 0.64 | 0.48 | 2.34 | 2.96 | 0 | 0.02 | 0.15 |
| 3.15 | 1.40 | 0.61 | 0.85 | 0.78 | 0.76 | 1.90 | 2.25 | 0.09 | 0 | 0.04 |
| 3.25 | 1.61 | 0.49 | 1.11 | 0.89 | 1.05 | 1.21 | 1.42 | 0.04 | 0.17 | 0.09 |
| 3.35 | 1.43 | 0.46 | 1.37 | 1.32 | 1.40 | 1.08 | 1.05 | 0.20 | 0.18 | 0.16 |
| 3.45 | 1.61 | 0.42 | 1.20 | 1.15 | 1.71 | 0.74 | 0.73 | 0.34 | 0.25 | 0.23 |
| 3.55 | 1.41 | 0.42 | 1.50 | 1.49 | 1.74 | 0.62 | 0.60 | 0.61 | 0.56 | 0.47 |
| 3.65 | 1.33 | 0.38 | 1.58 | 1.64 | 1.90 | 0.51 | 0.43 | 0.65 | 0.88 | 0.64 |
| 3.75 | 1.39 | 0.44 | 1.61 | 1.58 | 1.94 | 0.47 | 0.34 | 0.93 | 1.09 | 0.77 |
| 3.85 | 1.47 | 0.44 | 1.54 | 1.64 | 1.84 | 0.37 | 0.30 | 1.32 | 1.41 | 1.00 |
| 3.95 | 1.30 | 0.48 | 1.56 | 1.56 | 1.67 | 0.37 | 0.37 | 1.19 | 1.70 | 1.19 |
| 4.05 | 1.22 | 0.47 | 1.40 | 1.24 | 1.61 | 0.42 | 0.31 | 1.19 | 1.78 | 1.30 |
| 4.15 | 1.16 | 0.57 | 1.39 | 1.34 | 1.44 | 0.39 | 0.26 | 1.55 | 2.08 | 1.32 |
| 4.25 | 1.13 | 0.62 | 1.34 | 1.23 | 1.33 | 0.39 | 0.31 | 0.95 | 1.87 | 1.43 |
| 4.35 | 1.11 | 0.66 | 1.25 | 0.90 | 1.16 | 0.46 | 0.39 | 1.56 | 1.91 | 1.25 |
| 4.45 | 1.04 | 0.74 | 1.16 | 1.01 | 1.10 | 0.55 | 0.48 | 1.19 | 1.87 | 1.55 |
| 4.55 | 1.05 | 0.77 | 1.05 | 1.06 | 0.96 | 0.57 | 0.48 | 1.03 | 2.00 | 1.09 |
| 4.65 | 1.28 | 0.81 | 1.08 | 0.84 | 0.95 | 0.59 | 0.52 | 1.42 | 1.50 | 1.36 |
| 4.75 | 1.06 | 0.94 | 1.20 | 0.97 | 0.88 | 0.65 | 0.61 | 1.16 | 1.49 | 1.14 |
| 4.85 | 0.89 | 0.98 | 1.09 | 0.97 | 0.90 | 0.76 | 0.72 | 1.00 | 1.44 | 1.25 |
| 4.95 | 0.88 | 1.01 | 1.03 | 1.14 | 0.87 | 0.73 | 0.76 | 1.16 | 1.38 | 0.91 |
| 5.05 | 0.87 | 1.09 | 0.94 | 1.04 | 0.84 | 0.82 | 0.90 | 0.68 | 1.44 | 0.94 |
| 5.15 | 0.79 | 1.18 | 1.04 | 1.18 | 0.88 | 0.98 | 0.88 | 1.06 | 1.44 | 0.75 |
| 5.25 | 0.91 | 1.22 | 0.90 | 0.98 | 0.88 | 0.99 | 1.02 | 1.13 | 1.45 | 0.74 |
| 5.35 | 0.80 | 1.25 | 0.96 | 0.84 | 0.87 | 1.05 | 1.10 | 1.22 | 1.41 | 0.97 |
| 5.45 | 0.75 | 1.27 | 0.92 | 0.84 | 0.84 | 1.18 | 1.13 | 1.05 | 1.24 | 1.20 |
| 5.55 | 0.71 | 1.27 | 0.66 | 0.82 | 0.87 | 1.15 | 1.18 | 0.87 | 1.53 | 0.90 |
| 5.65 | 0.74 | 1.31 | 0.74 | 0.77 | 0.84 | 1.24 | 1.22 | 0.75 | 1.12 | 0.92 |
| 5.75 | 0.74 | 1.27 | 0.68 | 0.70 | 0.83 | 1.31 | 1.27 | 0.85 | 1.08 | 0.93 |
| 5.85 | 0.80 | 1.29 | 0.75 | 0.63 | 0.83 | 1.32 | 1.31 | 0.90 | 0.93 | 0.82 |
| 5.95 | 0.75 | 1.22 | 0.68 | 0.75 | 0.81 | 1.28 | 1.36 | 0.82 | 1.07 | 0.59 |

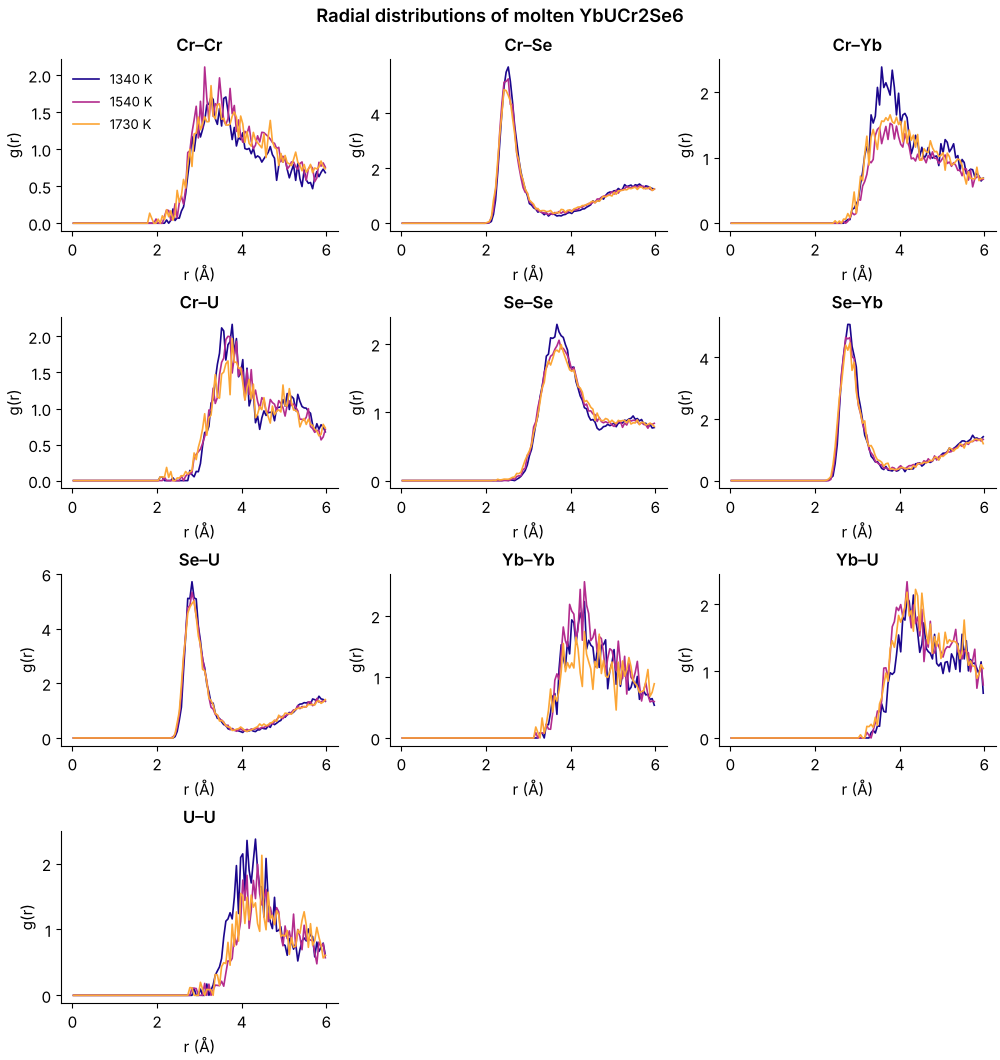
The radial distribution of each pair of elements in molten YbUCr2Se6, at 1340, 1540 and 1730 K.

The number of neighbours is the integral of 4πr²ρ g(r) out to the minimum after the first peak, on the finer steps. A peak under 0.8 doesn't count, and a pair is left out unless g(r), smoothed, then falls to under 1 and under 0.6 of the peak within the range gathered.

| T (K) | Pair | Peak (Å) | Height | Minimum (Å) | Of the second round the first | Of the first round the second |
| --- | --- | --- | --- | --- | --- | --- |
| 1340 | Cr–Cr | 3.28 | 1.7 | 5.65 | 4.55 | 4.55 |
| 1540 | Cr–Cr | 3.12 | 2.1 | 5.55 | 4.99 | 4.99 |
| 1730 | Cr–Cr | 3.28 | 1.9 | 5.70 | 5.07 | 5.07 |
| 1340 | Cr–Se | 2.53 | 5.7 | 3.75 | 5.37 | 1.79 |
| 1540 | Cr–Se | 2.53 | 5.3 | 3.50 | 4.91 | 1.64 |
| 1730 | Cr–Se | 2.43 | 4.9 | 3.65 | 5.02 | 1.67 |
| 1540 | Cr–Yb | 3.78 | 1.5 | 5.75 | 2.37 | 4.73 |
| 1730 | Cr–Yb | 3.78 | 1.7 | 5.70 | 2.53 | 5.05 |
| 1340 | Cr–U | 3.78 | 2.2 | 5.85 | 2.86 | 5.73 |
| 1730 | Cr–U | 3.78 | 2.0 | 5.85 | 2.61 | 5.22 |
| 1340 | Se–Se | 3.68 | 2.3 | 4.75 | 9.75 | 9.75 |
| 1540 | Se–Se | 3.73 | 2.1 | 5.85 | 16.52 | 16.52 |
| 1340 | Se–Yb | 2.78 | 5.1 | 3.85 | 1.06 | 6.35 |
| 1540 | Se–Yb | 2.73 | 4.7 | 3.90 | 1.04 | 6.23 |
| 1730 | Se–Yb | 2.83 | 4.5 | 3.90 | 1.04 | 6.21 |
| 1340 | Se–U | 2.83 | 5.7 | 4.05 | 1.19 | 7.16 |
| 1540 | Se–U | 2.83 | 5.3 | 4.10 | 1.17 | 7.02 |
| 1730 | Se–U | 2.88 | 5.0 | 4.15 | 1.15 | 6.91 |
| 1730 | Yb–Yb | 4.12 | 1.7 | 5.70 | 2.22 | 2.22 |
| 1730 | Yb–U | 4.17 | 2.2 | 5.85 | 3.28 | 3.28 |
| 1340 | U–U | 4.33 | 2.4 | 5.35 | 2.15 | 2.15 |
| 1540 | U–U | 4.38 | 2.0 | 5.80 | 2.31 | 2.31 |
| 1730 | U–U | 4.48 | 2.1 | 5.25 | 1.62 | 1.62 |

The same integral, out to about a covalent bond's length, shows bonds between elements that were given negative nominal charges, which those charges don't allow for. The crystal's are counted for as many atoms. All runs began from one melt, so any beyond the crystal's may have formed while that was made.

| T (K) | Pair | Within (Å) | Bonds in the box |
| --- | --- | --- | --- |
| crystal at rest | Se–Se | 2.75 | 0.0 |
| 1540 | Se–Se | 2.75 | 0.6 |
| 1730 | Se–Se | 2.75 | 1.4 |

### Diffusion

The mean squared displacement of Cr, in Å²:

| Time (ps) | 1340 K | 1540 K | 1730 K |
| --- | --- | --- | --- |
| 0.1 | 0.32 | 0.37 | 0.45 |
| 0.2 | 0.60 | 0.77 | 0.94 |
| 0.3 | 0.81 | 1.07 | 1.36 |
| 0.5 | 1.09 | 1.52 | 2.03 |
| 0.8 | 1.45 | 2.13 | 2.94 |
| 1.1 | 1.72 | 2.67 | 3.78 |
| 1.7 | 2.18 | 3.82 | 5.24 |
| 2.5 | 2.82 | 5.31 | 7.12 |
| 3.8 | 3.83 | 7.67 | 10.45 |
| 5.0 | 4.97 | 10.11 | 13.64 |
| 6.2 | 5.88 | 12.32 | 16.20 |
| 7.5 | 7.05 | 14.77 | 19.13 |
| 8.8 | 8.25 | 17.20 | 22.14 |
| 10.0 | 9.51 | 19.12 | 25.15 |

The mean squared displacement of Se, in Å²:

| Time (ps) | 1340 K | 1540 K | 1730 K |
| --- | --- | --- | --- |
| 0.1 | 0.26 | 0.31 | 0.36 |
| 0.2 | 0.49 | 0.61 | 0.73 |
| 0.3 | 0.63 | 0.83 | 1.03 |
| 0.5 | 0.83 | 1.14 | 1.48 |
| 0.8 | 1.01 | 1.51 | 2.06 |
| 1.1 | 1.11 | 1.84 | 2.59 |
| 1.7 | 1.31 | 2.49 | 3.63 |
| 2.5 | 1.55 | 3.38 | 5.01 |
| 3.8 | 2.03 | 4.82 | 7.27 |
| 5.0 | 2.48 | 6.21 | 9.49 |
| 6.2 | 2.83 | 7.57 | 11.58 |
| 7.5 | 3.18 | 9.13 | 13.80 |
| 8.8 | 3.57 | 10.68 | 15.92 |
| 10.0 | 4.00 | 12.13 | 17.91 |

The mean squared displacement of Yb, in Å²:

| Time (ps) | 1340 K | 1540 K | 1730 K |
| --- | --- | --- | --- |
| 0.1 | 0.15 | 0.17 | 0.19 |
| 0.2 | 0.39 | 0.46 | 0.51 |
| 0.3 | 0.60 | 0.71 | 0.82 |
| 0.5 | 0.85 | 1.06 | 1.26 |
| 0.8 | 1.07 | 1.47 | 1.78 |
| 1.1 | 1.22 | 1.79 | 2.27 |
| 1.7 | 1.49 | 2.47 | 3.16 |
| 2.5 | 1.75 | 3.44 | 4.39 |
| 3.8 | 2.27 | 5.18 | 6.43 |
| 5.0 | 2.77 | 6.92 | 8.56 |
| 6.2 | 3.22 | 8.65 | 10.57 |
| 7.5 | 3.74 | 10.47 | 12.70 |
| 8.8 | 4.29 | 12.30 | 15.30 |
| 10.0 | 4.93 | 14.41 | 17.10 |

The mean squared displacement of U, in Å²:

| Time (ps) | 1340 K | 1540 K | 1730 K |
| --- | --- | --- | --- |
| 0.1 | 0.11 | 0.12 | 0.14 |
| 0.2 | 0.29 | 0.34 | 0.38 |
| 0.3 | 0.45 | 0.55 | 0.62 |
| 0.5 | 0.61 | 0.81 | 0.97 |
| 0.8 | 0.76 | 1.07 | 1.41 |
| 1.1 | 0.87 | 1.29 | 1.81 |
| 1.7 | 1.05 | 1.71 | 2.52 |
| 2.5 | 1.27 | 2.21 | 3.42 |
| 3.8 | 1.64 | 3.12 | 4.84 |
| 5.0 | 1.92 | 3.85 | 6.45 |
| 6.2 | 2.20 | 4.59 | 8.00 |
| 7.5 | 2.37 | 5.37 | 9.41 |
| 8.8 | 2.64 | 6.33 | 11.04 |
| 10.0 | 2.79 | 6.73 | 12.63 |

D is a sixth of the slope between a tenth and four tenths of the run, with an error from resampling the atoms. The table has it in 10⁻⁵ cm²/s, which is a tenth of an Å²/ps.

| Element | 1340 K | 1540 K | 1730 K |
| --- | --- | --- | --- |
| Cr | 1.47 ± 0.22 | 3.09 ± 0.35 | 3.93 ± 0.57 |
| Se | under 0.53 ± 0.04 | 1.94 ± 0.17 | 2.86 ± 0.19 |
| Yb | 0.69 ± 0.14 | 2.40 ± 0.54 | 2.85 ± 0.30 |
| U | under 0.33 ± 0.06 | 1.02 ± 0.14 | 2.04 ± 0.44 |

At 1340 K some element had moved under 2 Å by the end of that stretch. The melt is then too thick, or too near a glass, for a viscosity from a run this short, and the small values of D are upper limits.

### Viscosity

The viscosity is V/kT times the integral of a shear stress's correlation with itself. Five independent shear stresses were followed, each in two halves of the run, and the error is the standard error of those ten. The table has the integral in mPa s against its upper limit.

| Limit (ps) | 1340 K | 1540 K | 1730 K |
| --- | --- | --- | --- |
| 0.2 | 1.94 ± 0.23 | 1.74 ± 0.19 | 1.55 ± 0.09 |
| 0.4 | 3.04 ± 0.44 | 2.44 ± 0.32 | 2.10 ± 0.18 |
| 0.6 | 3.81 ± 0.59 | 2.88 ± 0.40 | 2.44 ± 0.30 |
| 0.8 | 4.45 ± 0.72 | 3.09 ± 0.48 | 2.61 ± 0.40 |
| 1.0 | 5.03 ± 0.88 | 3.24 ± 0.56 | 2.80 ± 0.45 |
| 1.2 | 5.72 ± 1.04 | 3.35 ± 0.64 | 3.04 ± 0.50 |
| 1.4 | 6.21 ± 1.18 | 3.54 ± 0.71 | 3.29 ± 0.55 |
| 1.6 | 6.84 ± 1.31 | 3.79 ± 0.84 | 3.52 ± 0.56 |
| 1.8 | 7.20 ± 1.46 | 4.00 ± 0.95 | 3.67 ± 0.59 |
| 2.0 | 7.39 ± 1.65 | 4.00 ± 1.04 | 3.71 ± 0.59 |
| 2.2 | 7.62 ± 1.88 | 4.26 ± 1.09 | 3.62 ± 0.60 |
| 2.4 | 7.94 ± 2.08 | 4.50 ± 1.18 | 3.59 ± 0.64 |
| 2.6 | 8.35 ± 2.31 | 4.62 ± 1.24 | 3.58 ± 0.65 |
| 2.8 | 8.76 ± 2.55 | 4.62 ± 1.31 | 3.60 ± 0.62 |
| 3.0 | 9.10 ± 2.76 | 4.64 ± 1.40 | 3.53 ± 0.64 |
| 3.2 | 9.50 ± 2.96 | 4.71 ± 1.50 | 3.29 ± 0.66 |
| 3.4 | 9.83 ± 3.16 | 4.69 ± 1.60 | 3.01 ± 0.68 |
| 3.6 | 10.08 ± 3.41 | 4.73 ± 1.69 | 2.89 ± 0.69 |
| 3.8 | 10.35 ± 3.63 | 4.82 ± 1.79 | 2.72 ± 0.75 |
| 4.0 | 10.73 ± 3.78 | 4.81 ± 1.87 | 2.51 ± 0.83 |

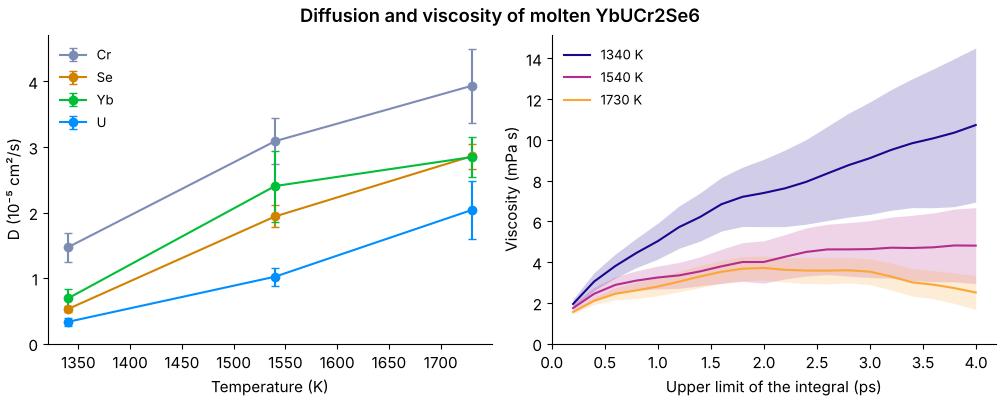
Each element's diffusion coefficient in molten YbUCr2Se6 against temperature (left), and the Green–Kubo integral of its shear stress with its standard error (right). Its noise grows with the limit, so a viscosity is read from the first stretch that rises by under 15%, if there is one, and leaves out any later drift.

Noise grows with the limit, so the value taken is the mean over the first stretch, from 0.6, 1, 1.4 or 2 ps to twice that, in which the integral rises by under 15%. Half that stretch's change is added to its error in quadrature. Failing such a stretch the last is used, and gives only a lower limit if the rise is larger than the error. At 1340 K it is not resolved. At 1540 K it is 4.58 ± 1.48 mPa s, from 2 to 4 ps. At 1730 K it is 3.57 ± 0.62 mPa s, from 1.4 to 2.8 ps.
